# Simulated properties of Rb9Ca5Sn4H27, polymorph S67

The nominal charges in Rb9Ca5Sn4H27 are Rb +1, Ca +2, Sn +2 and H -1. A structure search gave the polymorphs and their orderings their names. “The learned potential” is the interatomic potential of that search. These logs supplement a report on the compound, whose other calculations supply the inputs that aren't derived here.

S67, an ordered state, as relaxed in r²SCAN+rVV10 with no U, in fractional coordinates:
P1; a 6.066, b 9.137, c 17.333, α 81.0, β 88.8, γ 72.6
Rb 0.584 0.070 0.752
Rb 0.243 0.628 0.021
Rb 0.945 0.210 0.060
Rb 0.503 0.048 0.166
Rb 0.751 0.616 0.158
Rb 0.779 0.553 0.856
Rb 0.303 0.347 0.493
Rb 0.055 0.938 0.526
Rb 0.689 0.653 0.592
Ca 0.576 0.954 0.395
Ca 0.943 0.209 0.286
Ca 0.338 0.401 0.270
Ca 0.091 0.780 0.316
Ca 0.680 0.560 0.387
Sn 0.451 0.264 0.931
Sn 0.607 0.920 0.962
Sn 0.286 0.487 0.694
Sn 0.185 0.790 0.745
H 0.921 0.230 0.612
H 0.159 0.270 0.913
H 0.527 0.996 0.521
H 0.409 0.893 0.039
H 0.480 0.794 0.731
H 0.038 0.112 0.793
H 0.998 0.478 0.713
H 0.391 0.291 0.031
H 0.796 0.527 0.017
H 0.308 0.162 0.335
H 0.134 0.316 0.189
H 0.819 0.908 0.037
H 0.644 0.317 0.359
H 0.987 0.165 0.643
H 0.969 0.457 0.311
H 0.646 0.308 0.198
H 0.230 0.651 0.205
H 0.774 0.414 0.504
H 0.012 0.184 0.813
H 0.332 0.554 0.358
H 0.691 0.799 0.295
H 0.197 0.588 0.594
H 0.061 0.997 0.223
H 0.378 0.782 0.415
H 0.871 0.723 0.433
H 0.909 0.999 0.368
H 0.244 0.712 0.846
Rb has 5 to 9 H at 2.68–3.42 Å (uncounted ones from 3.22); Ca has 6 or 7 H at 2.17–2.51 Å; Sn has 2 H at 1.78–1.84 Å; H–H contacts of 0.75–0.76 Å.
By those neighbours, the Rb polyhedra share corners, edges and faces with one another and form sheets; the Ca polyhedra share corners, edges and faces with one another and form sheets; no two Sn share an anion. All the bonds between cations and anions together form a three-dimensional network.

A calculation below may use another cell or other axes, or relax the structure again.

## Thermal expansion and heat capacity of polymorph S67

The phonons here are calculated in the learned interatomic potential that was used for the structure search.

A harmonic crystal doesn't expand. A real one does because its frequencies change with strain, so that straining it can lower the phonons' free energy at the cost of some elastic energy. Two routes are taken. The first expands to first order about the static structure, which gives every direction. The second finds the least of the free energy over several volumes, which also gives the bulk modulus against temperature, but it keeps the static shape of the cell at each volume. Neither includes the change of frequency that the phonons' own amplitudes bring.

### Polymorph S67

The structure (P1, 45 atoms) was taken from DFT and relaxed again in the learned potential, since phonons need a structure at rest in the forces that are used. Its volume went from 20.118 to 19.992 Å³ per atom, a change of −0.6%, and the furthest that an atom moved within the cell was 0.984 Å. The conventional cell is then a = 6.034, b = 9.123 and c = 17.333 Å, with α = 81.9°, β = 89.3° and γ = 72.4°.

The force constants come from moving each of the 45 atoms of the primitive cell by ±0.02 Å along three axes, in a supercell of 270 atoms whose shortest repeat is 18.1 Å. On a mesh of 12×8×4 wave vectors, which avoids Γ, the frequencies reach 129.49 THz and average 16.24 THz. The lowest is 0.10 THz, so none is imaginary.

The mesh's modes are spread as follows, per atom of the crystal. Each mode is divided among the elements by their shares of its kinetic energy.

| Frequency (THz) | All | H | Ca | Rb | Sn |
| --- | --- | --- | --- | --- | --- |
| 0.00 to 4.32 | 1.0000 | 0.0370 | 0.1296 | 0.5926 | 0.2408 |
| 4.32 to 8.63 | 0.3617 | 0.1471 | 0.1864 | 0.0058 | 0.0224 |
| 8.63 to 12.95 | 0.2243 | 0.2160 | 0.0070 | 0.0008 | 0.0005 |
| 12.95 to 17.27 | 0.2448 | 0.2417 | 0.0026 | 0.0003 | 0.0003 |
| 17.27 to 21.58 | 0.2506 | 0.2472 | 0.0023 | 0.0002 | 0.0008 |
| 21.58 to 25.90 | 0.3034 | 0.3005 | 0.0021 | 0.0001 | 0.0006 |
| 25.90 to 30.22 | 0.2137 | 0.2117 | 0.0019 | 0.0000 | 0.0000 |
| 30.22 to 34.53 | 0.0799 | 0.0791 | 0.0008 | 0.0000 | 0.0000 |
| 34.53 to 38.85 | 0.0995 | 0.0989 | 0.0006 | 0.0000 | 0.0000 |
| 43.17 to 47.48 | 0.0889 | 0.0882 | 0.0000 | 0.0000 | 0.0006 |
| 47.48 to 51.80 | 0.0889 | 0.0882 | 0.0000 | 0.0000 | 0.0007 |
| 125.18 to 129.50 | 0.0444 | 0.0444 | 0.0000 | 0.0000 | 0.0000 |

#### Heat capacity and entropy

With x = hν/kT, a mode adds k·x²eˣ/(eˣ − 1)² to the heat capacity, k[x/(eˣ − 1) − ln(1 − e⁻ˣ)] to the entropy, and hν/2 + kT ln(1 − e⁻ˣ) to the free energy. These are averaged over the mesh, and given per atom. The mean square frequency is 625.24 THz², which corresponds to a Debye temperature of (h/k)·√(5⟨ν²⟩/3) = 1549 K.

| T (K) | Free energy (meV) | Energy (meV) | Entropy (k) | Cv (k) | Cv (J/(g K)) |
| --- | --- | --- | --- | --- | --- |
| 0 | 100.73 | 100.73 | 0.0000 | 0.0000 | 0.0000 |
| 30 | 100.48 | 101.24 | 0.2921 | 0.4926 | 0.1252 |
| 40 | 100.16 | 101.73 | 0.4565 | 0.6505 | 0.1654 |
| 50 | 99.70 | 102.35 | 0.6153 | 0.7724 | 0.1964 |
| 75 | 97.98 | 104.26 | 0.9725 | 0.9888 | 0.2514 |
| 100 | 95.54 | 106.57 | 1.2791 | 1.1438 | 0.2908 |
| 125 | 92.49 | 109.17 | 1.5485 | 1.2730 | 0.3236 |
| 150 | 88.89 | 112.04 | 1.7910 | 1.3897 | 0.3533 |
| 200 | 80.23 | 118.50 | 2.2205 | 1.6021 | 0.4073 |
| 250 | 69.83 | 125.81 | 2.5986 | 1.7898 | 0.4550 |
| 300 | 57.89 | 133.88 | 2.9397 | 1.9523 | 0.4963 |
| 350 | 44.54 | 142.60 | 3.2513 | 2.0903 | 0.5314 |
| 400 | 29.90 | 151.87 | 3.5383 | 2.2067 | 0.5610 |
| 450 | 14.08 | 161.59 | 3.8040 | 2.3044 | 0.5859 |
| 500 | −2.85 | 171.70 | 4.0511 | 2.3865 | 0.6067 |
| 600 | −39.73 | 192.85 | 4.4982 | 2.5142 | 0.6392 |
| 700 | −80.22 | 214.93 | 4.8930 | 2.6064 | 0.6626 |
| 800 | −123.94 | 237.70 | 5.2457 | 2.6746 | 0.6800 |
| 900 | −170.53 | 260.98 | 5.5639 | 2.7261 | 0.6931 |
| 1000 | −219.74 | 284.65 | 5.8532 | 2.7661 | 0.7032 |

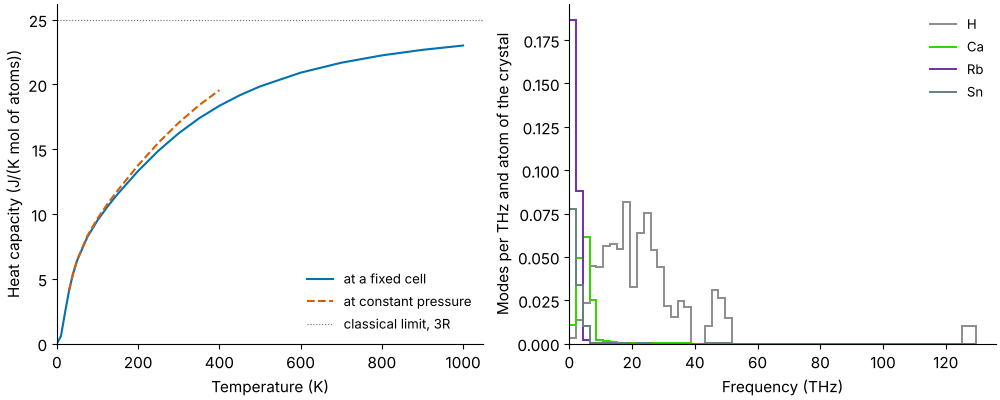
The lattice's heat capacity in S67 (left), and the density of the phonons from which it comes, divided among the elements by their shares of each mode's kinetic energy (right). The curve at constant pressure ends before the strain from warming passes 1.7% in the mean or 3% in one direction.

#### Stiffness

The cell was strained by ±0.6% in each of the six Voigt directions, with shears as engineering strains, and its atoms were relaxed each time. x, y and z are the Cartesian axes in which the conventional cell's unit vectors are a = (1.000, 0.004, −0.005), b = (0.299, 0.954, −0.008), c = (0.018, 0.151, 0.988). Stresses are in GPa, and positive in tension.

| Strain | xx | yy | zz | yz | xz | xy | Energy (meV/atom) | Largest shift (Å) |
| --- | --- | --- | --- | --- | --- | --- | --- | --- |
| +xx | 0.143 | 0.058 | 0.045 | −0.002 | −0.002 | −0.006 | 0.053 | 0.023 |
| −xx | −0.146 | −0.060 | −0.046 | 0.003 | 0.002 | 0.004 | 0.053 | 0.023 |
| +yy | 0.058 | 0.185 | 0.035 | 0.006 | 0.007 | −0.021 | 0.069 | 0.029 |
| −yy | −0.059 | −0.188 | −0.036 | −0.007 | −0.008 | 0.021 | 0.070 | 0.031 |
| +zz | 0.044 | 0.034 | 0.109 | −0.005 | −0.007 | −0.001 | 0.041 | 0.031 |
| −zz | −0.047 | −0.036 | −0.111 | 0.005 | 0.008 | 0.000 | 0.041 | 0.032 |
| +yz | −0.002 | 0.006 | −0.005 | 0.040 | −0.005 | 0.003 | 0.015 | 0.013 |
| −yz | 0.003 | −0.006 | 0.005 | −0.039 | 0.004 | −0.004 | 0.014 | 0.013 |
| +xz | −0.002 | 0.008 | −0.008 | −0.005 | 0.037 | −0.001 | 0.014 | 0.028 |
| −xz | 0.002 | −0.008 | 0.008 | 0.005 | −0.037 | 0.000 | 0.014 | 0.027 |
| +xy | −0.005 | −0.020 | 0.000 | 0.004 | −0.001 | 0.050 | 0.018 | 0.017 |
| −xy | 0.005 | 0.022 | 0.001 | −0.003 | 0.000 | −0.052 | 0.019 | 0.021 |

Each column of the stiffness is the difference between two such stresses over 0.012. So C₁₁ = (0.143 − (−0.146))/0.012 = 24.0 GPa. Making the matrix symmetric and giving it the relaxed structure's symmetry changes no entry by more than 0.1 GPa.

| C (GPa) | xx | yy | zz | yz | xz | xy |
| --- | --- | --- | --- | --- | --- | --- |
| xx | 24.0 | 9.8 | 7.6 | −0.4 | −0.3 | −0.8 |
| yy | 9.8 | 31.1 | 5.9 | 1.0 | 1.3 | −3.5 |
| zz | 7.6 | 5.9 | 18.4 | −0.8 | −1.3 | −0.1 |
| yz | −0.4 | 1.0 | −0.8 | 6.6 | −0.8 | 0.5 |
| xz | −0.3 | 1.3 | −1.3 | −0.8 | 6.2 | −0.1 |
| xy | −0.8 | −3.5 | −0.1 | 0.5 | −0.1 | 8.5 |

Its least eigenvalue is 5.0 GPa, so it resists every strain. Its inverse is the compliance S, and one over the sum of S's upper left nine entries is the static bulk modulus under even pressure, 12.4 GPa.

#### Grüneisen parameters

The force constants were calculated again in each of the twelve strained cells. A mode with eigenvector e and angular frequency ω then has γᵢ = −⟨e|∂D/∂εᵢ|e⟩/(2ω²) = −∂ln ω/∂εᵢ, where D is the dynamical matrix, and its volume parameter is the mean of γ along x, y and z. The optical modes at Γ are these. Modes within 0.005 THz share their mean. No separate long-range electric term is added to the phonons, so the splitting of longitudinal from transverse optical modes is missing at Γ and rough near it.

| Mode | THz | Mostly | γ xx | γ yy | γ zz | γ volume |
| --- | --- | --- | --- | --- | --- | --- |
| 4 | 0.67 | Sn 51% | 1.58 | −0.06 | 0.97 | 0.83 |
| 5 | 0.80 | Rb 50% | 0.46 | 0.89 | 0.96 | 0.77 |
| 6 | 0.84 | Rb 49% | 0.10 | 1.02 | 0.54 | 0.55 |
| 7 | 0.90 | Rb 48% | −0.74 | 0.26 | 0.96 | 0.16 |
| 8 | 0.98 | Sn 54% | 1.62 | 1.35 | 0.36 | 1.11 |
| 9 | 1.11 | Rb 65% | 0.20 | −0.81 | 1.47 | 0.29 |
| 10 | 1.20 | Rb 43% | 0.21 | 0.50 | −1.29 | −0.19 |
| 11 | 1.26 | Rb 61% | 1.26 | 0.50 | 2.36 | 1.37 |
| 12 | 1.31 | Rb 86% | 1.12 | 0.69 | 4.69 | 2.17 |
| 13 | 1.41 | Rb 59% | 2.24 | 0.29 | 2.24 | 1.59 |
| 14 | 1.44 | Rb 80% | 2.22 | 0.12 | 2.32 | 1.55 |
| 15 | 1.46 | Rb 53% | 1.09 | 0.43 | 1.63 | 1.05 |
| 16 | 1.51 | Rb 78% | 1.24 | 1.84 | 2.83 | 1.97 |
| 17 | 1.55 | Rb 72% | 1.69 | 1.25 | 1.91 | 1.61 |
| 18 | 1.59 | Rb 75% | 1.72 | 1.06 | 1.01 | 1.26 |
| 19 | 1.65 | Rb 68% | 1.55 | 1.23 | 1.59 | 1.46 |
| 20 | 1.70 | Rb 74% | 0.81 | 0.40 | 0.91 | 0.71 |
| 21 | 1.83 | Rb 66% | 1.51 | 1.18 | 1.43 | 1.37 |
| 22 | 1.85 | Rb 85% | 1.08 | 1.06 | 2.30 | 1.48 |
| 23 | 1.91 | Rb 89% | 1.94 | 1.04 | 0.38 | 1.12 |
| 24 | 2.00 | Rb 84% | 2.17 | 0.94 | 0.49 | 1.20 |
| 25 | 2.02 | Rb 86% | 1.12 | 1.39 | 1.15 | 1.22 |
| 26 | 2.11 | Rb 67% | 0.95 | 0.69 | 1.44 | 1.03 |
| 27 | 2.18 | Rb 72% | 1.40 | 2.13 | 2.14 | 1.89 |
| 28 | 2.24 | Rb 77% | 0.77 | 1.01 | 0.93 | 0.90 |
| 29 | 2.30 | Rb 88% | 1.52 | 0.98 | 1.30 | 1.27 |
| 30 | 2.34 | Rb 69% | 1.66 | 1.26 | 1.25 | 1.39 |
| 31 | 2.35 | Rb 71% | 1.10 | 1.20 | 1.16 | 1.15 |
| 32 | 2.41 | Rb 73% | 0.74 | 1.31 | 0.96 | 1.00 |
| 33 | 2.55 | Rb 62% | 1.99 | 1.39 | 1.65 | 1.67 |
| 34 | 2.57 | Rb 63% | 2.49 | 1.88 | 1.11 | 1.83 |
| 35 | 2.59 | Rb 66% | 2.62 | 2.33 | 1.79 | 2.24 |
| 36 | 2.63 | Rb 42% | 3.82 | 3.52 | 1.57 | 2.97 |
| 37 | 2.66 | Rb 73% | 1.34 | 1.24 | 1.22 | 1.27 |
| 38 | 2.69 | Rb 63% | 1.97 | 1.95 | 1.65 | 1.86 |
| 39 | 2.77 | Rb 65% | 0.41 | 0.90 | 1.27 | 0.86 |
| 40 | 2.82 | Rb 48% | 2.91 | 2.54 | 1.14 | 2.19 |
| 41 | 3.42 | Ca 64% | 0.17 | −0.71 | 1.20 | 0.22 |
| 42 | 3.61 | Ca 80% | 0.76 | −1.59 | 0.60 | −0.07 |
| 43 | 4.08 | Ca 91% | 0.83 | −0.37 | 0.28 | 0.25 |
| 44 | 4.23 | Sn 97% | 0.53 | 1.21 | −0.01 | 0.58 |
| 45 | 4.29 | Ca 90% | 0.44 | 0.24 | 0.11 | 0.27 |
| 46 | 4.54 | Ca 91% | 0.20 | 0.02 | 0.41 | 0.21 |
| 47 | 4.56 | Sn 84% | 0.74 | 0.97 | 0.64 | 0.78 |
| 48 | 4.58 | Ca 76% | 1.21 | 0.60 | 0.21 | 0.67 |
| 49 | 4.82 | Ca 94% | 0.41 | −0.17 | 0.34 | 0.20 |
| 50 | 5.20 | H 95% | −1.67 | 6.47 | 1.77 | 2.19 |
| 51 | 5.31 | Ca 92% | 1.09 | 1.10 | 0.14 | 0.78 |
| 52 | 5.94 | H 90% | 1.05 | 3.53 | 1.18 | 1.92 |
| 53 | 6.10 | Ca 93% | 1.06 | 1.07 | 0.29 | 0.81 |
| 54 | 6.20 | Ca 91% | 0.89 | 0.60 | 0.28 | 0.59 |
| 55 | 6.51 | Ca 91% | 0.71 | 1.26 | 0.30 | 0.76 |
| 56 | 6.92 | Ca 83% | −0.03 | 0.74 | 0.56 | 0.42 |
| 57 | 6.97 | H 93% | 0.82 | 2.89 | 2.71 | 2.14 |
| 58 | 7.40 | H 97% | 0.13 | 1.45 | −0.84 | 0.25 |
| 59 | 7.65 | Ca 91% | 0.98 | 0.39 | 0.28 | 0.55 |
| 60 | 7.98 | H 99% | 4.94 | 1.68 | −0.47 | 2.05 |
| 61 | 8.18 | H 99% | 1.54 | 4.18 | 4.66 | 3.46 |
| 62 | 8.50 | H 99% | 1.70 | 3.77 | 0.51 | 2.00 |
| 63 | 9.05 | H 75% | −0.29 | −0.76 | 1.55 | 0.17 |
| 64 | 9.31 | H 98% | 0.89 | 3.28 | 1.48 | 1.88 |
| 65 | 10.37 | H 99% | 2.87 | 0.97 | −0.09 | 1.25 |
| 66 | 10.59 | H 100% | 2.13 | 2.03 | −0.34 | 1.27 |
| 67 | 11.13 | H 97% | 3.53 | 1.50 | 0.39 | 1.80 |
| 68 | 11.57 | H 92% | 2.03 | 0.33 | 0.55 | 0.97 |
| 69 | 11.95 | H 97% | 2.47 | 0.91 | 0.44 | 1.27 |
| 70 | 12.26 | H 99% | 1.27 | 1.55 | 0.10 | 0.97 |
| 71 | 12.55 | H 96% | 0.48 | 0.54 | 0.46 | 0.49 |
| 72 | 12.79 | H 99% | 0.81 | 0.35 | 0.20 | 0.45 |
| 73 | 13.19 | H 100% | 0.61 | 2.20 | 0.88 | 1.23 |
| 74 | 13.78 | H 99% | 1.44 | 0.96 | 0.56 | 0.99 |
| 75 | 13.85 | H 98% | 3.00 | 0.56 | 0.53 | 1.36 |
| 76 | 14.97 | H 100% | 0.67 | 2.03 | 0.56 | 1.09 |
| 77 | 15.04 | H 98% | 1.00 | 0.69 | 0.23 | 0.64 |
| 78 | 15.51 | H 99% | 1.59 | 0.05 | 0.43 | 0.69 |
| 79 | 15.84 | H 98% | 0.93 | 1.92 | 0.79 | 1.21 |
| 80 | 16.12 | H 99% | 0.04 | 0.74 | 1.47 | 0.75 |
| 81 | 16.58 | H 98% | 0.65 | 1.18 | 0.54 | 0.79 |
| 82 | 17.03 | H 99% | 0.03 | 1.00 | 0.89 | 0.64 |
| 83 | 17.12 | H 99% | 0.35 | 1.02 | 0.26 | 0.54 |
| 84 | 17.23 | H 98% | 0.58 | 0.65 | 0.48 | 0.57 |
| 85 | 17.56 | H 99% | 0.45 | 1.25 | 0.35 | 0.68 |
| 86 | 17.69 | H 98% | 0.72 | 1.00 | 0.40 | 0.70 |
| 87 | 18.20 | H 99% | 0.27 | 0.54 | 0.73 | 0.51 |
| 88 | 18.32 | H 99% | 0.04 | 0.68 | 0.91 | 0.54 |
| 89 | 18.77 | H 99% | 0.29 | 1.23 | 0.52 | 0.68 |
| 90 | 18.87 | H 99% | 0.47 | 1.08 | 0.81 | 0.79 |
| 91 | 19.20 | H 99% | 0.53 | 1.22 | 0.37 | 0.71 |
| 92 | 19.39 | H 98% | 0.52 | 0.90 | 0.44 | 0.62 |
| 93 | 20.83 | H 98% | 0.84 | 0.46 | 0.33 | 0.54 |
| 94 | 21.62 | H 98% | 0.45 | 0.97 | 0.41 | 0.61 |
| 95 | 22.07 | H 99% | 0.46 | 0.63 | 0.59 | 0.56 |
| 96 | 22.71 | H 99% | 0.04 | 0.21 | −0.08 | 0.06 |
| 97 | 22.79 | H 99% | 0.60 | 0.47 | 0.32 | 0.47 |
| 98 | 23.23 | H 99% | 0.52 | 0.48 | 0.30 | 0.43 |
| 99 | 23.47 | H 99% | 0.48 | 0.19 | 0.14 | 0.27 |
| 100 | 23.75 | H 99% | 0.20 | 0.38 | 0.56 | 0.38 |
| 101 | 23.79 | H 98% | 0.67 | 0.51 | 0.35 | 0.51 |
| 102 | 24.00 | H 99% | 0.34 | 0.43 | 0.45 | 0.41 |
| 103 | 24.44 | H 99% | 0.50 | 0.66 | 0.23 | 0.47 |
| 104 | 24.48 | H 99% | 0.38 | 0.57 | 0.33 | 0.43 |
| 105 | 24.97 | H 99% | 0.17 | 0.54 | 0.56 | 0.42 |
| 106 | 25.26 | H 99% | 0.45 | 0.66 | 0.26 | 0.46 |
| 107 | 25.31 | H 99% | 0.57 | 0.43 | 0.13 | 0.38 |
| 108 | 25.69 | H 99% | 0.36 | 0.47 | 0.37 | 0.40 |
| 109 | 26.03 | H 99% | 0.38 | 0.93 | 0.33 | 0.55 |
| 110 | 26.54 | H 98% | 0.56 | 0.51 | 0.15 | 0.41 |
| 111 | 26.79 | H 99% | 0.51 | 0.61 | 0.05 | 0.39 |
| 112 | 27.41 | H 100% | 0.47 | 0.21 | 0.43 | 0.37 |
| 113 | 27.62 | H 99% | 0.51 | 0.35 | 0.40 | 0.42 |
| 114 | 28.55 | H 99% | 0.66 | 0.63 | 0.29 | 0.53 |
| 115 | 29.11 | H 99% | 0.34 | 1.18 | 0.21 | 0.57 |
| 116 | 29.53 | H 99% | 0.55 | 0.73 | 0.25 | 0.51 |
| 117 | 30.17 | H 99% | 0.48 | 0.41 | 0.25 | 0.38 |
| 118 | 30.52 | H 99% | 0.35 | 0.26 | 0.32 | 0.31 |
| 119 | 31.43 | H 99% | 0.78 | 0.64 | 0.22 | 0.55 |
| 120 | 32.82 | H 99% | 0.63 | 0.47 | 0.25 | 0.45 |
| 121 | 34.26 | H 100% | 0.57 | 0.34 | 0.23 | 0.38 |
| 122 | 34.53 | H 99% | 0.38 | 0.45 | 0.32 | 0.38 |
| 123 | 36.43 | H 100% | 0.98 | 0.84 | 0.22 | 0.68 |
| 124 | 37.27 | H 99% | 0.13 | 0.97 | 0.21 | 0.44 |
| 125 | 37.82 | H 99% | 0.94 | 0.75 | 0.22 | 0.64 |
| 126 | 44.79 | H 99% | 0.05 | 0.13 | 0.07 | 0.08 |
| 127 | 45.47 | H 99% | 0.13 | −0.02 | −0.04 | 0.02 |
| 128 | 46.04 | H 99% | 0.23 | 0.19 | 0.30 | 0.24 |
| 129 | 46.41 | H 99% | 0.12 | 0.03 | 0.00 | 0.05 |
| 130 | 48.21 | H 99% | 0.02 | 0.19 | 0.19 | 0.13 |
| 131 | 48.96 | H 99% | 0.23 | 0.10 | 0.27 | 0.20 |
| 132 | 49.06 | H 99% | 0.12 | 0.21 | 0.33 | 0.22 |
| 133 | 50.03 | H 99% | 0.15 | 0.10 | 0.92 | 0.39 |
| 134 | 126.11 | H 100% | 0.01 | −0.06 | −0.12 | −0.06 |
| 135 | 129.49 | H 100% | −0.05 | 0.01 | 0.02 | −0.01 |

Over the whole mesh, with the branches numbered by frequency at each wave vector:

| Branch | Range (THz) | Mean γ | Its standard deviation | Heat capacity at 300 K (k) | Mostly |
| --- | --- | --- | --- | --- | --- |
| 1 | 0.10 to 0.75 | −0.54 | 5.76 | 0.994 | Rb 52% |
| 2 | 0.16 to 0.81 | 0.62 | 0.93 | 0.999 | Rb 56% |
| 3 | 0.27 to 0.90 | 0.99 | 0.58 | 0.999 | Rb 53% |
| 4 | 0.55 to 0.98 | 0.82 | 0.48 | 0.998 | Rb 56% |
| 5 | 0.59 to 1.02 | 0.88 | 0.45 | 0.998 | Rb 56% |
| 6 | 0.86 to 1.07 | 0.94 | 0.44 | 0.998 | Rb 55% |
| 7 | 0.90 to 1.13 | 1.13 | 0.39 | 0.998 | Rb 57% |
| 8 | 0.97 to 1.19 | 1.20 | 0.43 | 0.997 | Rb 51% |
| 9 | 1.07 to 1.29 | 1.25 | 0.52 | 0.997 | Rb 53% |
| 10 | 1.15 to 1.32 | 1.40 | 0.38 | 0.997 | Rb 53% |
| 11 | 1.19 to 1.38 | 1.31 | 0.32 | 0.996 | Rb 60% |
| 12 | 1.29 to 1.43 | 1.24 | 0.31 | 0.996 | Rb 69% |
| 13 | 1.38 to 1.48 | 1.24 | 0.24 | 0.996 | Rb 71% |
| 14 | 1.42 to 1.52 | 1.54 | 0.42 | 0.995 | Rb 74% |
| 15 | 1.45 to 1.61 | 1.52 | 0.27 | 0.995 | Rb 74% |
| 16 | 1.50 to 1.66 | 1.50 | 0.25 | 0.995 | Rb 75% |
| 17 | 1.55 to 1.67 | 1.56 | 0.25 | 0.994 | Rb 72% |
| 18 | 1.60 to 1.72 | 1.52 | 0.29 | 0.994 | Rb 73% |
| 19 | 1.64 to 1.77 | 1.39 | 0.32 | 0.994 | Rb 73% |
| 20 | 1.70 to 1.81 | 1.34 | 0.28 | 0.993 | Rb 78% |
| 21 | 1.75 to 1.85 | 1.34 | 0.23 | 0.993 | Rb 77% |
| 22 | 1.82 to 1.90 | 1.40 | 0.17 | 0.993 | Rb 80% |
| 23 | 1.87 to 1.98 | 1.33 | 0.20 | 0.992 | Rb 81% |
| 24 | 1.91 to 2.01 | 1.30 | 0.18 | 0.992 | Rb 78% |
| 25 | 1.94 to 2.04 | 1.35 | 0.22 | 0.992 | Rb 80% |
| 26 | 1.99 to 2.11 | 1.28 | 0.17 | 0.991 | Rb 74% |
| 27 | 2.05 to 2.20 | 1.38 | 0.28 | 0.990 | Rb 77% |
| 28 | 2.12 to 2.26 | 1.34 | 0.37 | 0.990 | Rb 76% |
| 29 | 2.15 to 2.31 | 1.18 | 0.25 | 0.989 | Rb 77% |
| 30 | 2.24 to 2.34 | 1.23 | 0.19 | 0.989 | Rb 77% |
| 31 | 2.30 to 2.42 | 1.36 | 0.28 | 0.988 | Rb 74% |
| 32 | 2.38 to 2.48 | 1.32 | 0.29 | 0.988 | Rb 72% |
| 33 | 2.44 to 2.55 | 1.34 | 0.25 | 0.987 | Rb 72% |
| 34 | 2.53 to 2.65 | 1.65 | 0.65 | 0.986 | Rb 63% |
| 35 | 2.59 to 2.70 | 2.20 | 1.00 | 0.985 | Rb 54% |
| 36 | 2.62 to 2.72 | 3.26 | 1.38 | 0.985 | Rb 43% |
| 37 | 2.66 to 2.77 | 1.63 | 0.43 | 0.984 | Rb 59% |
| 38 | 2.69 to 2.81 | 1.69 | 0.37 | 0.984 | Rb 55% |
| 39 | 2.77 to 3.00 | 1.08 | 0.56 | 0.983 | Rb 52% |
| 40 | 2.82 to 3.26 | 0.50 | 0.48 | 0.981 | Ca 56% |
| 41 | 3.17 to 3.50 | 0.41 | 0.16 | 0.976 | Ca 73% |
| 42 | 3.50 to 3.82 | 0.23 | 0.23 | 0.972 | Ca 84% |
| 43 | 3.75 to 4.12 | 0.36 | 0.24 | 0.968 | Ca 85% |
| 44 | 4.09 to 4.26 | 0.45 | 0.10 | 0.963 | Ca 65% |
| 45 | 4.24 to 4.29 | 0.51 | 0.10 | 0.962 | Sn 71% |
| 46 | 4.33 to 4.51 | 0.37 | 0.07 | 0.959 | Ca 89% |
| 47 | 4.50 to 4.59 | 0.75 | 0.13 | 0.957 | Sn 77% |
| 48 | 4.57 to 4.87 | 0.52 | 0.17 | 0.954 | Ca 74% |
| 49 | 4.68 to 5.06 | 0.40 | 0.12 | 0.951 | Ca 92% |
| 50 | 4.93 to 5.20 | 1.39 | 0.75 | 0.946 | H 51% |
| 51 | 5.16 to 5.39 | 1.42 | 0.72 | 0.944 | H 50% |
| 52 | 5.29 to 5.94 | 0.79 | 0.33 | 0.937 | Ca 85% |
| 53 | 5.81 to 6.09 | 1.55 | 0.44 | 0.929 | H 66% |
| 54 | 5.95 to 6.35 | 0.92 | 0.41 | 0.924 | Ca 73% |
| 55 | 6.19 to 6.80 | 0.61 | 0.06 | 0.915 | Ca 92% |
| 56 | 6.92 to 6.97 | 2.04 | 0.26 | 0.903 | H 89% |
| 57 | 6.97 to 7.41 | 0.63 | 0.30 | 0.896 | Ca 65% |
| 58 | 7.39 to 7.55 | 0.46 | 0.14 | 0.890 | H 72% |
| 59 | 7.46 to 7.86 | 0.66 | 0.11 | 0.884 | Ca 88% |
| 60 | 7.96 to 8.18 | 2.95 | 0.49 | 0.870 | H 99% |
| 61 | 8.18 to 8.44 | 2.33 | 0.51 | 0.863 | H 99% |
| 62 | 8.42 to 9.60 | 1.00 | 0.89 | 0.844 | H 90% |
| 63 | 8.93 to 9.77 | 0.98 | 0.68 | 0.831 | H 90% |
| 64 | 9.22 to 10.41 | 1.59 | 0.19 | 0.819 | H 98% |
| 65 | 10.37 to 10.64 | 1.14 | 0.07 | 0.795 | H 99% |
| 66 | 10.60 to 11.13 | 1.39 | 0.07 | 0.787 | H 99% |
| 67 | 11.13 to 11.82 | 1.28 | 0.35 | 0.763 | H 97% |
| 68 | 11.51 to 12.11 | 0.97 | 0.23 | 0.751 | H 96% |
| 69 | 11.95 to 12.40 | 1.16 | 0.16 | 0.736 | H 98% |
| 70 | 12.19 to 12.63 | 1.07 | 0.11 | 0.729 | H 99% |
| 71 | 12.49 to 12.93 | 0.65 | 0.17 | 0.715 | H 97% |
| 72 | 12.80 to 13.11 | 0.87 | 0.29 | 0.707 | H 99% |
| 73 | 13.03 to 13.33 | 1.06 | 0.14 | 0.701 | H 99% |
| 74 | 13.68 to 13.89 | 1.00 | 0.08 | 0.676 | H 99% |
| 75 | 13.82 to 14.15 | 1.08 | 0.15 | 0.670 | H 98% |
| 76 | 14.16 to 14.97 | 0.88 | 0.09 | 0.650 | H 98% |
| 77 | 14.82 to 15.04 | 1.07 | 0.10 | 0.635 | H 99% |
| 78 | 15.38 to 15.70 | 1.10 | 0.26 | 0.614 | H 98% |
| 79 | 15.67 to 16.02 | 0.91 | 0.24 | 0.600 | H 98% |
| 80 | 16.08 to 16.31 | 0.83 | 0.07 | 0.588 | H 99% |
| 81 | 16.48 to 16.91 | 0.71 | 0.07 | 0.572 | H 99% |
| 82 | 16.99 to 17.28 | 0.64 | 0.09 | 0.555 | H 99% |
| 83 | 17.13 to 17.50 | 0.57 | 0.11 | 0.548 | H 99% |
| 84 | 17.26 to 17.78 | 0.69 | 0.04 | 0.538 | H 99% |
| 85 | 17.57 to 18.11 | 0.70 | 0.04 | 0.528 | H 99% |
| 86 | 17.72 to 18.20 | 0.64 | 0.11 | 0.519 | H 99% |
| 87 | 18.16 to 18.36 | 0.60 | 0.10 | 0.514 | H 99% |
| 88 | 18.33 to 18.79 | 0.74 | 0.15 | 0.500 | H 99% |
| 89 | 18.77 to 19.01 | 0.74 | 0.09 | 0.492 | H 99% |
| 90 | 18.85 to 19.30 | 0.65 | 0.07 | 0.486 | H 99% |
| 91 | 19.21 to 19.75 | 0.65 | 0.07 | 0.471 | H 99% |
| 92 | 19.39 to 20.67 | 0.61 | 0.07 | 0.458 | H 98% |
| 93 | 20.60 to 21.20 | 0.64 | 0.11 | 0.426 | H 98% |
| 94 | 20.96 to 21.83 | 0.54 | 0.04 | 0.407 | H 98% |
| 95 | 21.52 to 22.27 | 0.54 | 0.04 | 0.391 | H 99% |
| 96 | 22.30 to 22.70 | 0.42 | 0.24 | 0.373 | H 99% |
| 97 | 22.69 to 22.94 | 0.23 | 0.18 | 0.366 | H 99% |
| 98 | 23.14 to 23.41 | 0.50 | 0.06 | 0.353 | H 99% |
| 99 | 23.45 to 23.62 | 0.33 | 0.04 | 0.344 | H 99% |
| 100 | 23.60 to 23.81 | 0.42 | 0.05 | 0.340 | H 99% |
| 101 | 23.74 to 23.93 | 0.35 | 0.06 | 0.336 | H 99% |
| 102 | 23.95 to 24.36 | 0.50 | 0.06 | 0.327 | H 99% |
| 103 | 24.34 to 24.72 | 0.36 | 0.07 | 0.316 | H 99% |
| 104 | 24.45 to 24.93 | 0.44 | 0.08 | 0.312 | H 99% |
| 105 | 24.94 to 25.14 | 0.43 | 0.06 | 0.304 | H 99% |
| 106 | 25.15 to 25.31 | 0.41 | 0.07 | 0.298 | H 99% |
| 107 | 25.35 to 25.66 | 0.41 | 0.05 | 0.291 | H 99% |
| 108 | 25.68 to 26.12 | 0.35 | 0.09 | 0.280 | H 99% |
| 109 | 26.00 to 26.51 | 0.42 | 0.07 | 0.272 | H 99% |
| 110 | 26.41 to 26.68 | 0.41 | 0.08 | 0.265 | H 99% |
| 111 | 26.76 to 27.03 | 0.41 | 0.02 | 0.258 | H 99% |
| 112 | 27.41 to 27.70 | 0.31 | 0.05 | 0.242 | H 100% |
| 113 | 27.63 to 28.22 | 0.42 | 0.06 | 0.233 | H 99% |
| 114 | 28.44 to 28.78 | 0.59 | 0.07 | 0.221 | H 99% |
| 115 | 28.98 to 29.29 | 0.56 | 0.09 | 0.209 | H 99% |
| 116 | 29.34 to 29.74 | 0.51 | 0.05 | 0.202 | H 99% |
| 117 | 29.69 to 30.32 | 0.39 | 0.05 | 0.193 | H 99% |
| 118 | 30.47 to 31.06 | 0.49 | 0.11 | 0.179 | H 99% |
| 119 | 31.05 to 31.89 | 0.47 | 0.06 | 0.169 | H 99% |
| 120 | 32.36 to 32.86 | 0.39 | 0.05 | 0.150 | H 99% |
| 121 | 34.25 to 34.88 | 0.35 | 0.03 | 0.123 | H 99% |
| 122 | 34.52 to 35.68 | 0.35 | 0.03 | 0.116 | H 99% |
| 123 | 36.42 to 36.71 | 0.68 | 0.02 | 0.099 | H 99% |
| 124 | 37.10 to 37.43 | 0.53 | 0.06 | 0.092 | H 99% |
| 125 | 37.67 to 38.02 | 0.58 | 0.04 | 0.086 | H 99% |
| 126 | 44.44 to 44.78 | 0.08 | 0.00 | 0.041 | H 99% |
| 127 | 45.47 to 45.96 | 0.03 | 0.01 | 0.036 | H 99% |
| 128 | 46.04 to 46.28 | 0.11 | 0.08 | 0.034 | H 99% |
| 129 | 46.41 to 47.18 | 0.16 | 0.07 | 0.032 | H 99% |
| 130 | 47.92 to 48.20 | 0.14 | 0.00 | 0.027 | H 99% |
| 131 | 48.96 to 49.50 | 0.21 | 0.01 | 0.024 | H 99% |
| 132 | 49.08 to 49.83 | 0.26 | 0.06 | 0.023 | H 99% |
| 133 | 49.80 to 50.03 | 0.34 | 0.07 | 0.022 | H 99% |
| 134 | 126.10 to 126.12 | −0.06 | 0.00 | 0.000 | H 100% |
| 135 | 129.48 to 129.49 | −0.01 | 0.00 | 0.000 | H 100% |

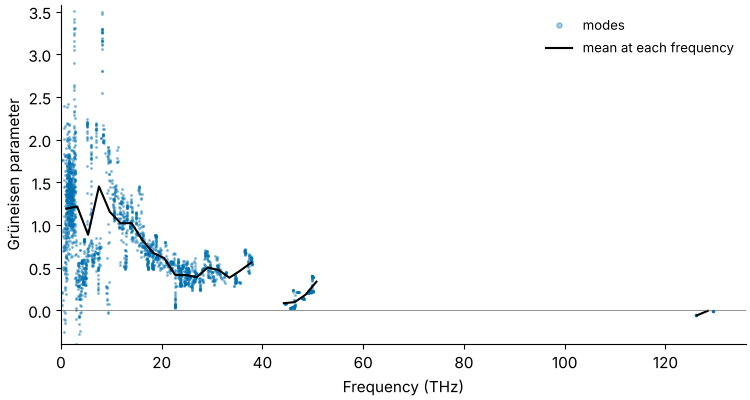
The volume Grüneisen parameters of 2,500 modes of S67 picked at random from the mesh, of which 20 lie outside the plot. A positive one softens as the crystal swells. Modes with a negative one hold 1.4% of the heat capacity at 300 K.

#### Expansion to first order

Warming at a fixed cell builds up a thermal pressure, positive in compression, whose slope with temperature is Σ c·γᵢ/V over the modes, where c is a mode's heat capacity. Letting the cell yield turns that into α = S·Σ c·γ/V. At 300 K, Cv = 1.9523 k per atom and V = 19.992 Å³ per atom, so Cv/V = 1.3483 MPa/K.

| Direction | γ, weighted by heat capacity | Thermal pressure's slope (MPa/K) | α (10⁻⁶/K) |
| --- | --- | --- | --- |
| xx | 1.266 | 1.707 | 50.79 |
| yy | 0.943 | 1.272 | 25.84 |
| zz | 0.933 | 1.258 | 40.61 |
| yz | 0.145 | 0.195 | 26.73 |
| xz | −0.075 | −0.102 | −5.27 |
| xy | 0.431 | 0.581 | 82.20 |

The first three add up to a volume coefficient of 117.2×10⁻⁶/K, and the shears are engineering strains. The tensor's principal values are −7.8, 42.9, 82.1×10⁻⁶/K. Zero-point motion alone swells the static cell by 3.04% in volume. The heat capacity at constant pressure adds T·V·α·C·α, which is 0.0974 k per atom at 300 K.

| T (K) | γ = αBV/Cv | α along a (10⁻⁶/K) | along b | along c | α volume | Volume over the static one (%) | Cp (J/(K mol of atoms)) |
| --- | --- | --- | --- | --- | --- | --- | --- |
| 30 | 1.333 | 22.01 | 8.28 | 18.07 | 36.51 | 3.080 | 4.106 |
| 40 | 1.331 | 26.96 | 14.35 | 22.08 | 48.16 | 3.123 | 5.432 |
| 50 | 1.316 | 30.11 | 19.17 | 24.89 | 56.53 | 3.175 | 6.461 |
| 75 | 1.281 | 34.48 | 27.40 | 29.81 | 70.40 | 3.335 | 8.308 |
| 100 | 1.256 | 37.40 | 32.70 | 33.26 | 79.88 | 3.524 | 9.652 |
| 125 | 1.235 | 40.00 | 36.60 | 35.82 | 87.38 | 3.733 | 10.790 |
| 150 | 1.212 | 42.33 | 39.74 | 37.80 | 93.66 | 3.960 | 11.832 |
| 200 | 1.164 | 46.15 | 44.72 | 40.73 | 103.71 | 4.454 | 13.759 |
| 250 | 1.119 | 49.00 | 48.47 | 42.82 | 111.35 | 4.993 | 15.500 |
| 300 | 1.080 | 51.16 | 51.33 | 44.39 | 117.25 | 5.565 | 17.042 |
| 350 | 1.048 | 52.84 | 53.52 | 45.60 | 121.84 | 6.163 | 18.388 |
| 400 | 1.023 | 54.15 | 55.21 | 46.55 | 125.45 | 6.782 | 19.558 |

Under 30 K the mesh is too coarse for the few modes that count. By 450 K the strain from warming has passed 1.7% in the mean or 3% in one direction, and a theory of first order gives no value.

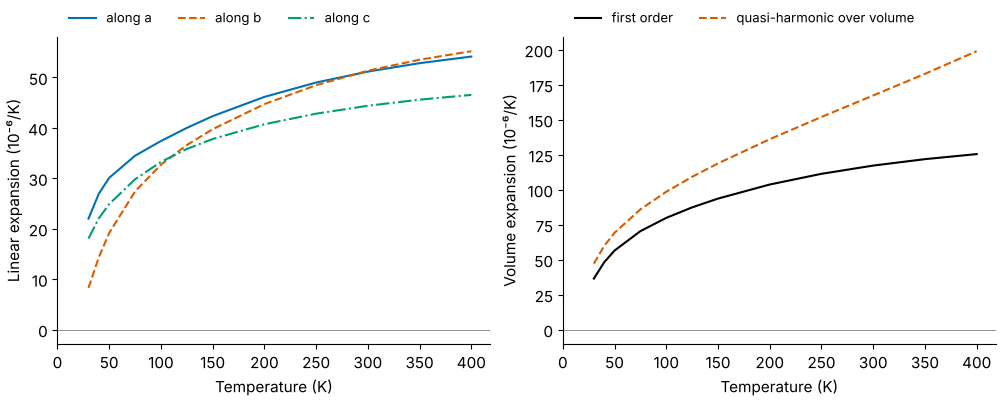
The coefficients of thermal expansion of S67, along the conventional cell's axes to first order (left) and of its volume (right). The first-order curves end before the strain from warming passes 1.7% in the mean or 3% in one direction. The quasi-harmonic curve ends where its least free energy leaves the volumes in the fit, or at 1,000 K.

#### The quasi-harmonic approximation over volume

At each of these volumes the cell's shape and the atoms were relaxed in the static potential, and the phonons were calculated again. Energies are in meV per atom, the static one being measured from the static minimum.

| Change (%) | Volume (Å³/atom) | Static energy | Static pressure (GPa) | Lowest mode (THz) | Mean (THz) | Phonons' free energy at 0 K | 300 K | 600 K | 900 K | In the fit |
| --- | --- | --- | --- | --- | --- | --- | --- | --- | --- | --- |
| −3.5 | 19.292 | 0.01 | 0.401 | 0.21i | 16.426 | 101.90 | 60.29 | −35.52 | −164.41 | no |
| −2.0 | 19.592 | 0.32 | 0.259 | 0.09 | 16.395 | 101.71 | 59.71 | −36.64 | −166.09 | yes |
| −1.0 | 19.792 | 0.08 | 0.127 | 0.10 | 16.315 | 101.21 | 58.74 | −38.29 | −168.48 | yes |
| 0.0 | 19.992 | 0.00 | 0.000 | 0.10 | 16.238 | 100.73 | 57.88 | −39.73 | −170.54 | yes |
| 1.0 | 20.192 | 0.08 | −0.121 | 0.10 | 16.164 | 100.27 | 57.07 | −41.08 | −172.48 | yes |
| 2.0 | 20.391 | 0.30 | −0.235 | 0.09 | 16.087 | 99.79 | 56.16 | −42.65 | −174.74 | yes |
| 3.5 | 20.691 | 0.90 | −0.403 | 0.10 | 15.974 | 99.09 | 54.87 | −44.84 | −177.89 | yes |
| 5.0 | 20.991 | 1.79 | −0.550 | 0.09 | 15.869 | 98.44 | 53.54 | −47.13 | −181.20 | yes |
| 7.0 | 21.391 | 3.40 | −0.734 | 0.09 | 15.726 | 97.55 | 51.64 | −50.44 | −186.01 | yes |
| 9.5 | 21.891 | 6.00 | −0.927 | 0.07 | 15.579 | 96.65 | 49.66 | −53.89 | −191.01 | yes |

Modes that are imaginary or under 0.1 THz are left out of the sums, and take their entropy with them. So the fit uses the longest run of volumes round the static one in which a real lowest mode keeps a third of its frequency, the share that is left out changes by under 0.05%, the cell relaxed, and the results lie on smooth curves.

The static energy is fitted by a third-order Birch–Murnaghan curve, which gives the calculated pressures within 0.01 GPa, and the phonons' free energy by a parabola, which misses it at 300 K by at most 0.130 meV per atom. Their sum F is least at the equilibrium volume. There B = V·∂²F/∂V², α = (∂s/∂V)/B with s the entropy, and Cp = Cv + T·V·B·α².

| T (K) | Volume (Å³/atom) | B (GPa) | α volume (10⁻⁶/K) | The same to first order | Cp (J/(K mol of atoms)) |
| --- | --- | --- | --- | --- | --- |
| 0 | 20.6160 | 11.9 | 0.0 | 0.0 | 0.000 |
| 50 | 20.6528 | 11.6 | 69.2 | 56.5 | 6.636 |
| 75 | 20.6930 | 11.5 | 86.0 | 70.4 | 8.479 |
| 100 | 20.7413 | 11.3 | 98.6 | 79.9 | 9.838 |
| 125 | 20.7954 | 11.1 | 109.2 | 87.4 | 10.999 |
| 150 | 20.8546 | 10.9 | 118.8 | 93.7 | 12.069 |
| 200 | 20.9879 | 10.5 | 136.1 | 103.7 | 14.066 |
| 250 | 21.1396 | 10.0 | 152.0 | 111.4 | 15.897 |
| 300 | 21.3092 | 9.6 | 167.3 | 117.2 | 17.557 |
| 350 | 21.4966 | 9.1 | 182.8 | 121.8 | 19.061 |
| 400 | 21.7029 | 8.6 | 199.0 | 125.4 | 20.438 |

By 450 K the least free energy has left the volumes in the fit, and no value is given.

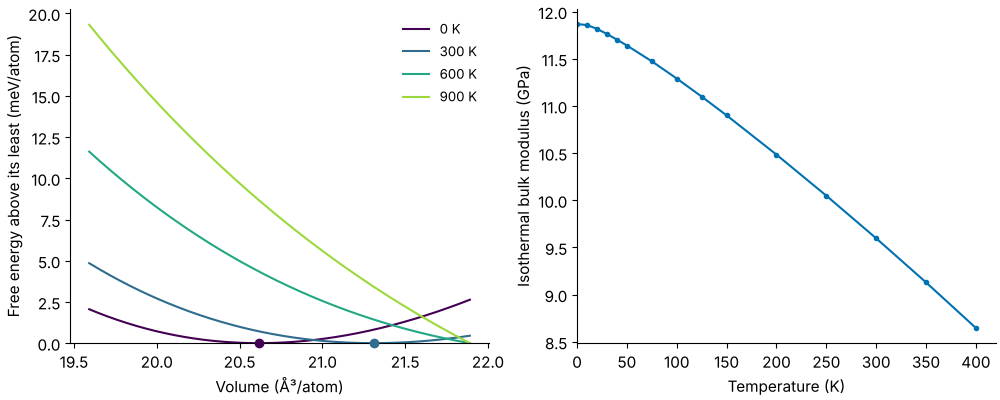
The fitted quasi-harmonic free energy of S67 against volume, each curve measured from its own lowest value, with a dot on each minimum that lies inside the range (left). The bulk modulus is the curvature at the minimum (right).

#### Error bars

The first-order calculation was repeated with a supercell of 225 atoms, a mesh of 8×6×2 and strains of ±1.0%. Its lowest mode is 0.19 THz. At 300 K the two runs give the following.

| Run | α along a (10⁻⁶/K) | along b | along c | α volume | γ = αBV/Cv | Static B (GPa) | Cp (J/(K mol of atoms)) | Entropy (J/(K mol of atoms)) |
| --- | --- | --- | --- | --- | --- | --- | --- | --- |
| Main | 51.16 | 51.33 | 44.39 | 117.25 | 1.08 | 12.42 | 17.04 | 24.44 |
| Repeated | 54.63 | 50.12 | 39.09 | 119.33 | 1.10 | 12.45 | 17.04 | 24.44 |

The fit over volume was repeated without an outer volume.

| Fit | B (GPa) | α volume (10⁻⁶/K) |
| --- | --- | --- |
| All volumes | 9.60 | 167.34 |
| Without the smallest | 9.45 | 170.72 |

| Value | Source | Arithmetic | Change |
| --- | --- | --- | --- |
| Volume expansion, first order (10⁻⁶/K) | supercell, mesh and strain | 119.33 − 117.25 | 2.08 |
| Volume expansion, first order (10⁻⁶/K) | the two theories | 167.34 − 117.25 | 50.09 |
| Volume expansion, quasi-harmonic over volume (10⁻⁶/K) | the two theories | 117.25 − 167.34 | −50.09 |
| Volume expansion, quasi-harmonic over volume (10⁻⁶/K) | the fit's range | 170.72 − 167.34 | 3.38 |
| Grüneisen parameter, αBV/Cv | supercell, mesh and strain | 1.10 − 1.08 | 0.02 |
| Grüneisen parameter, αBV/Cv | the two theories | 50.09 × 0.0092, which is BV/Cv in 10⁶ K | 0.46 |
| Cp (J/(K mol of atoms)) | supercell, mesh and strain | 17.04 − 17.04 | 0.00 |
| Cp (J/(K mol of atoms)) | the expansion's bar | 2 × 50.13/132.82 × 0.81, which is Cp − Cv; 132.82 is the sum of the principal expansions without their signs | 0.61 |
| Vibrational entropy (J/(K mol of atoms)) | supercell, mesh and strain | 24.44 − 24.44 | 0.00 |
| Static bulk modulus (GPa) | supercell, mesh and strain | 12.45 − 12.42 | 0.03 |
| Bulk modulus, quasi-harmonic over volume (GPa) | the fit's range | 9.45 − 9.60 | −0.15 |

A value's bar is the root of the sum of the squares of its changes, and at least one in the last place that is printed.

### The polymorph's values

| At 300 K | Value | Error bar | The bar covers |
| --- | --- | --- | --- |
| Volume expansion, first order (10⁻⁶/K) | 117.2 | ±50.1 | supercell, mesh and strain; the two theories |
| Volume expansion, quasi-harmonic over volume (10⁻⁶/K) | 167.3 | ±50.2 | the two theories; the fit's range |
| Grüneisen parameter, αBV/Cv | 1.08 | ±0.46 | supercell, mesh and strain; the two theories |
| Cp (J/(K mol of atoms)) | 17.04 | ±0.61 | supercell, mesh and strain; the expansion's bar |
| Vibrational entropy (J/(K mol of atoms)) | 24.44 | ±0.01 | supercell, mesh and strain |
| Static bulk modulus (GPa) | 12.4 | ±0.1 | supercell, mesh and strain |
| Bulk modulus, quasi-harmonic over volume (GPa) | 9.6 | ±0.1 | the fit's range |
| Cp (J/(g K)) | 0.521 | ±0.019 | supercell, mesh and strain; the expansion's bar |
| Debye temperature of the hot limit, from the mean square frequency (K) | 1549 | not calculated | nothing |

The linear expansion of S67 at 300 K, to first order and in 10⁻⁶/K, is:

| Run | Along a | Along b | Along c | Least principal value | Middle | Greatest |
| --- | --- | --- | --- | --- | --- | --- |
| Main | 51.2 | 51.3 | 44.4 | −7.8 | 42.9 | 82.1 |
| Repeated with other settings | 54.6 | 50.1 | 39.1 | −1.7 | 44.5 | 76.6 |

As a test, six supercells were drawn from the harmonic phonons' own distribution of displacements, with zero-point motion. This is the rms force that the harmonic constants miss in them, as a share of the whole, at the first of 100, 300 and 600 K where it passes 40%. A large share need not shift an element's mean frequency much.

| T (K) | All atoms of S67 | H | Ca | Rb | Sn |
| --- | --- | --- | --- | --- | --- |
| 100 | 81% | 88% | 39% | 58% | 39% |

No bar covers anharmonicity beyond the quasi-harmonic level or the functional's error. For these phonons DFT's structure of S67 was relaxed afresh in the learned potential, which changed it by −0.6% in volume and up to 0.98 Å in an atom's place. The phonons are those of the result, which can differ from the search's structure too. In S67 81% of the rms force at 100 K isn't harmonic, so its values at that temperature and above are rough. No separate long-range electric term is added to the phonons, so the splitting of longitudinal from transverse optical modes is missing at Γ and rough near it. Values above room temperature assume that the phase survives.

The route over volume fits a parabola to the phonons' free energy and entropy. On the same volumes, other polynomials give:

| T (K) | Fit | Volume expansion (10⁻⁶/K) | Bulk modulus (GPa) |
| --- | --- | --- | --- |
| 300 | Parabola, as above | 167.3 | 9.6 |
| 300 | Cubic | 151.6 | 10.6 |
| 300 | Quartic | 132.0 | 13.0 |
| 400 | Parabola, as above | 199.0 | 8.6 |
| 400 | Cubic | 156.4 | 10.7 |
| 400 | Quartic | 83.6 | 19.6 |

So these quasi-harmonic values hang on the fit's order, which no bar covers. The higher orders also follow the noise more, so they don't replace the parabola's.

## Inelastic neutron scattering of polymorph S67

The phonons here are calculated in the learned interatomic potential that was used for the structure search.

A neutron that creates a phonon loses that phonon's energy, so the scattering at each momentum transfer Q maps the spectrum. For one mode of angular frequency ω and eigenvector e, the strength is |Σ b·exp(−Q·U·Q/2)·(Q·e)/√m|²·(n + 1)·ħ/(2ω). Σ runs over the primitive cell's N atoms, b is the natural element's coherent scattering length in pymatgen's table, U the atom's mean square displacement, m its mass and n the mode's occupation. The dynamical matrix is taken at Q with the atoms' positions in its phases, so e already holds the phase factor through which the atoms interfere. S(Q, E) is the sum of the strengths in an energy bin, averaged over the directions of Q, and divided by N and by the bin's width. Modes under 0.1 THz are left out.

### Polymorph S67

The phonons are the learned potential's, from a supercell of 270 atoms. In each of 40 shells of Q, 0.25 1/Å thick, 100 vectors were drawn at random. The table gives S(Q, E) in thousandths of fm² per meV and atom, averaged over ranges of Q in 1/Å. Empty rows are skipped. Below the optical modes the scattering comes from few of the vectors, and is the least sure. Warming fills the low modes, but its thermal factor also weakens every one-phonon line, so the warm spectrum can lie under the cold one at high energies.

| Energy (meV) | 20 K, Q 0 to 2 | 20 K, Q 2 to 4 | 20 K, Q 4 to 6 | 20 K, Q 6 to 8 | 20 K, Q 8 to 10 | 300 K, Q 2 to 10 |
| --- | --- | --- | --- | --- | --- | --- |
| 0.0 to 2.6 | 5.3 | 32.0 | 84.1 | 135.8 | 180.3 | 257.2 |
| 2.6 to 5.2 | 13.7 | 83.5 | 180.4 | 295.5 | 401.0 | 335.7 |
| 5.2 to 7.8 | 12.3 | 67.2 | 154.6 | 255.3 | 361.5 | 206.3 |
| 7.8 to 10.4 | 7.5 | 43.1 | 97.2 | 162.4 | 229.7 | 107.9 |
| 10.4 to 13.0 | 16.9 | 61.1 | 70.5 | 83.8 | 107.8 | 55.1 |
| 13.0 to 15.5 | 1.0 | 7.5 | 18.0 | 29.0 | 32.2 | 19.9 |
| 15.5 to 18.1 | 1.3 | 7.8 | 19.0 | 29.7 | 36.0 | 18.2 |
| 18.1 to 20.7 | 1.8 | 8.8 | 21.4 | 30.1 | 37.3 | 17.4 |
| 20.7 to 23.3 | 8.5 | 31.6 | 29.6 | 22.3 | 19.8 | 14.5 |
| 23.3 to 25.9 | 4.1 | 19.3 | 16.8 | 18.3 | 18.3 | 9.3 |
| 25.9 to 28.5 | 0.5 | 2.2 | 4.8 | 6.8 | 8.0 | 3.5 |
| 28.5 to 31.1 | 6.9 | 31.7 | 35.3 | 33.5 | 24.7 | 12.5 |
| 31.1 to 33.7 | 0.8 | 5.3 | 8.3 | 8.7 | 8.9 | 4.3 |
| 33.7 to 36.3 | 9.3 | 34.6 | 33.2 | 19.5 | 9.3 | 9.0 |
| 36.3 to 38.9 | 1.8 | 15.5 | 24.0 | 22.2 | 13.8 | 8.7 |
| 38.9 to 41.4 | 2.0 | 13.7 | 20.2 | 17.5 | 10.5 | 6.7 |
| 41.4 to 44.0 | 2.9 | 17.1 | 26.1 | 20.3 | 10.3 | 6.8 |
| 44.0 to 46.6 | 1.8 | 9.8 | 14.0 | 11.8 | 6.6 | 4.5 |
| 46.6 to 49.2 | 2.6 | 17.1 | 28.0 | 25.1 | 16.0 | 9.4 |
| 49.2 to 51.8 | 3.6 | 21.3 | 34.2 | 29.4 | 18.3 | 10.7 |
| 51.8 to 54.4 | 4.2 | 23.7 | 42.6 | 36.5 | 21.3 | 12.5 |
| 54.4 to 57.0 | 1.0 | 6.0 | 11.1 | 9.7 | 6.2 | 3.2 |
| 57.0 to 59.6 | 2.6 | 17.6 | 31.1 | 28.3 | 17.6 | 10.7 |
| 59.6 to 62.2 | 2.7 | 13.5 | 22.6 | 21.1 | 15.6 | 7.8 |
| 62.2 to 64.8 | 1.2 | 8.5 | 15.0 | 14.7 | 9.8 | 6.1 |
| 64.8 to 67.4 | 1.6 | 12.4 | 21.1 | 20.1 | 12.8 | 7.6 |
| 67.4 to 69.9 | 0.9 | 6.8 | 12.5 | 12.0 | 8.5 | 4.8 |
| 69.9 to 72.5 | 2.1 | 15.0 | 26.4 | 23.5 | 15.6 | 8.3 |
| 72.5 to 75.1 | 2.7 | 17.4 | 30.4 | 29.1 | 19.2 | 10.4 |
| 75.1 to 77.7 | 2.6 | 16.8 | 28.1 | 28.0 | 18.4 | 9.3 |
| 77.7 to 80.3 | 2.6 | 16.3 | 28.3 | 26.9 | 18.5 | 10.0 |
| 80.3 to 82.9 | 1.4 | 10.6 | 17.2 | 17.7 | 13.2 | 7.4 |
| 82.9 to 85.5 | 0.5 | 2.6 | 4.5 | 5.7 | 4.0 | 2.1 |
| 85.5 to 88.1 | 1.0 | 7.4 | 13.1 | 13.9 | 10.0 | 5.8 |
| 88.1 to 90.7 | 0.9 | 7.1 | 13.2 | 13.5 | 10.5 | 5.5 |
| 90.7 to 93.3 | 1.2 | 6.7 | 10.9 | 12.7 | 8.5 | 4.8 |
| 93.3 to 95.8 | 2.0 | 9.3 | 15.1 | 14.5 | 9.9 | 4.7 |
| 95.8 to 98.4 | 3.7 | 19.6 | 32.8 | 34.1 | 23.9 | 12.3 |
| 98.4 to 101.0 | 1.9 | 9.8 | 18.4 | 19.8 | 13.6 | 7.0 |
| 101.0 to 103.6 | 3.0 | 14.7 | 26.0 | 27.2 | 19.6 | 9.9 |
| 103.6 to 106.2 | 2.4 | 12.5 | 23.0 | 26.7 | 18.8 | 10.2 |
| 106.2 to 108.8 | 1.4 | 8.1 | 15.6 | 16.4 | 12.3 | 6.6 |
| 108.8 to 111.4 | 2.4 | 12.0 | 21.3 | 24.9 | 18.7 | 9.7 |
| 111.4 to 114.0 | 0.6 | 3.5 | 6.0 | 6.1 | 6.2 | 2.9 |
| 114.0 to 116.6 | 1.7 | 7.7 | 14.8 | 16.5 | 14.3 | 6.9 |
| 116.6 to 119.2 | 0.9 | 5.7 | 9.6 | 11.3 | 8.7 | 4.5 |
| 119.2 to 121.8 | 1.3 | 6.1 | 10.9 | 12.7 | 10.2 | 4.9 |
| 121.8 to 124.3 | 1.5 | 6.7 | 12.2 | 13.2 | 11.2 | 5.4 |
| 124.3 to 126.9 | 0.8 | 4.0 | 7.2 | 7.7 | 6.1 | 3.1 |
| 126.9 to 129.5 | 1.2 | 5.1 | 9.4 | 10.7 | 8.9 | 4.3 |
| 129.5 to 132.1 | 0.7 | 2.7 | 5.1 | 5.6 | 4.8 | 2.3 |
| 132.1 to 134.7 | 0.7 | 2.6 | 4.8 | 5.7 | 5.1 | 2.3 |
| 134.7 to 137.3 | 0.4 | 1.8 | 3.4 | 3.8 | 2.9 | 1.5 |
| 139.9 to 142.5 | 0.3 | 1.5 | 3.1 | 4.2 | 3.1 | 1.4 |
| 142.5 to 145.1 | 1.1 | 4.4 | 9.2 | 11.2 | 9.9 | 4.3 |
| 145.1 to 147.7 | 0.5 | 2.0 | 3.8 | 4.6 | 4.0 | 1.8 |
| 147.7 to 150.2 | 0.0 | 0.0 | 0.0 | 0.1 | 0.0 | 0.0 |
| 150.2 to 152.8 | 0.8 | 4.2 | 7.9 | 8.2 | 7.5 | 3.5 |
| 152.8 to 155.4 | 1.0 | 3.9 | 8.1 | 8.7 | 8.1 | 3.4 |
| 155.4 to 158.0 | 1.1 | 3.8 | 7.3 | 8.8 | 7.8 | 3.4 |
| 181.3 to 183.9 | 0.1 | 0.6 | 0.9 | 1.2 | 1.1 | 0.3 |
| 183.9 to 186.5 | 0.5 | 2.8 | 5.3 | 6.2 | 5.7 | 1.7 |
| 186.5 to 189.1 | 0.1 | 1.6 | 2.9 | 3.5 | 2.6 | 0.8 |
| 189.1 to 191.7 | 0.8 | 4.7 | 9.0 | 10.4 | 8.4 | 2.2 |
| 191.7 to 194.3 | 0.5 | 2.4 | 4.3 | 4.8 | 3.7 | 1.0 |
| 194.3 to 196.9 | 0.2 | 0.6 | 1.4 | 1.4 | 1.2 | 0.3 |
| 196.9 to 199.5 | 0.5 | 3.1 | 5.7 | 7.4 | 6.0 | 1.9 |
| 202.1 to 204.6 | 0.7 | 4.4 | 8.0 | 9.3 | 7.5 | 2.0 |
| 204.6 to 207.2 | 0.8 | 4.4 | 8.2 | 9.2 | 7.7 | 2.0 |
| 520.7 to 523.3 | 0.1 | 1.1 | 1.8 | 0.7 | 0.1 | 0.2 |
| 533.6 to 536.2 | 0.1 | 1.1 | 1.9 | 0.9 | 0.2 | 0.2 |

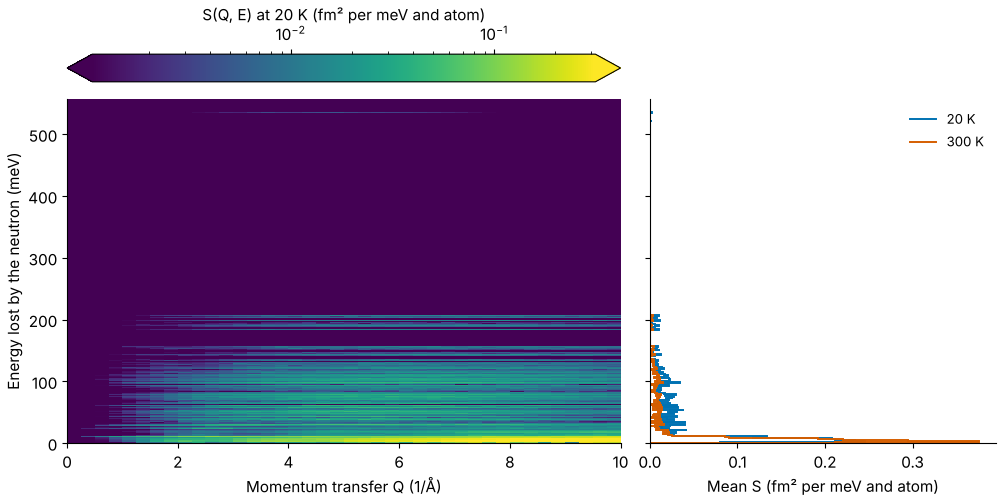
The coherent one-phonon scattering by a powder of S67 at 20 K (left, on a logarithmic scale), and its mean over Q from 2 to 10 1/Å at two temperatures (right). The speckle comes from sampling 100 vectors in each shell of Q.

These are the peaks of the mean spectrum at 20 K. A peak is a bin, 1.30 meV wide, that stands over three combined standard errors above the dip between it and any higher one. The search starts after the first bin that lies wholly above 0.1 THz, and at most the ten highest are listed.

| Energy (meV) | THz | S (fm² per meV and atom) | Standard error of S over ten batches of directions |
| --- | --- | --- | --- |
| 3.2 | 0.78 | 0.2458 | ±0.0042 |
| 11.0 | 2.66 | 0.1339 | ±0.0015 |
| 21.4 | 5.17 | 0.0425 | ±0.0009 |
| 30.4 | 7.36 | 0.0401 | ±0.0006 |
| 34.3 | 8.30 | 0.0415 | ±0.0009 |
| 43.4 | 10.49 | 0.0311 | ±0.0004 |
| 53.8 | 13.00 | 0.0392 | ±0.0007 |
| 57.6 | 13.94 | 0.0324 | ±0.0004 |
| 61.5 | 14.88 | 0.0311 | ±0.0007 |
| 97.8 | 23.65 | 0.0347 | ±0.0004 |

### Limits

As a test, six supercells were drawn from the harmonic phonons' own distribution of displacements, with zero-point motion. This is the rms force that the harmonic constants miss in them, as a share of the whole, at the first of 100, 300 and 600 K where it passes 40%. A large share need not shift an element's mean frequency much.

| T (K) | All atoms of S67 | H | Ca | Rb | Sn |
| --- | --- | --- | --- | --- | --- |
| 100 | 81% | 88% | 39% | 58% | 39% |

The bars cover the sampling alone. Incoherent scattering, absorption, scattering by several phonons and the modes' widths are left out, as is which Q and E an instrument can reach. For these phonons DFT's structure of S67 was relaxed afresh in the learned potential, which changed it by −0.6% in volume and up to 0.98 Å in an atom's place. The phonons are those of the result, which can differ from the search's structure too. In S67 81% of the rms force at 100 K isn't harmonic, so its values at that temperature and above are rough. No separate long-range electric term is added to the phonons, so the splitting of longitudinal from transverse optical modes is missing at Γ and rough near it. Ordinary hydrogen scatters mostly incoherently, so a measured spectrum would follow its own motion instead.

## Powder patterns and thermal motion of polymorph S67

DFT here is VASP in r²SCAN+rVV10.

The phonons here are calculated in the learned interatomic potential that was used for the structure search.

A powder pattern is how a laboratory would recognise the phase. The lines' places follow from the cell by Bragg's law, λ = 2d sin θ, and their strengths from the structure factor F = Σ f·exp(−2π² g·U·g)·exp(2πi g·r), summed over the atoms. Here g is the reciprocal vector of length 1/d, r an atom's place, U its tensor of mean square displacements, and f its scattering strength. For X-rays f starts at the atomic number and falls with sin θ/λ, and for neutrons it's a fixed length, which doesn't grow with the atomic number. Both come from standard tables for neutral, natural atoms. The wavelength is set to λ = 1.5406 Å (copper Kα₁) throughout.

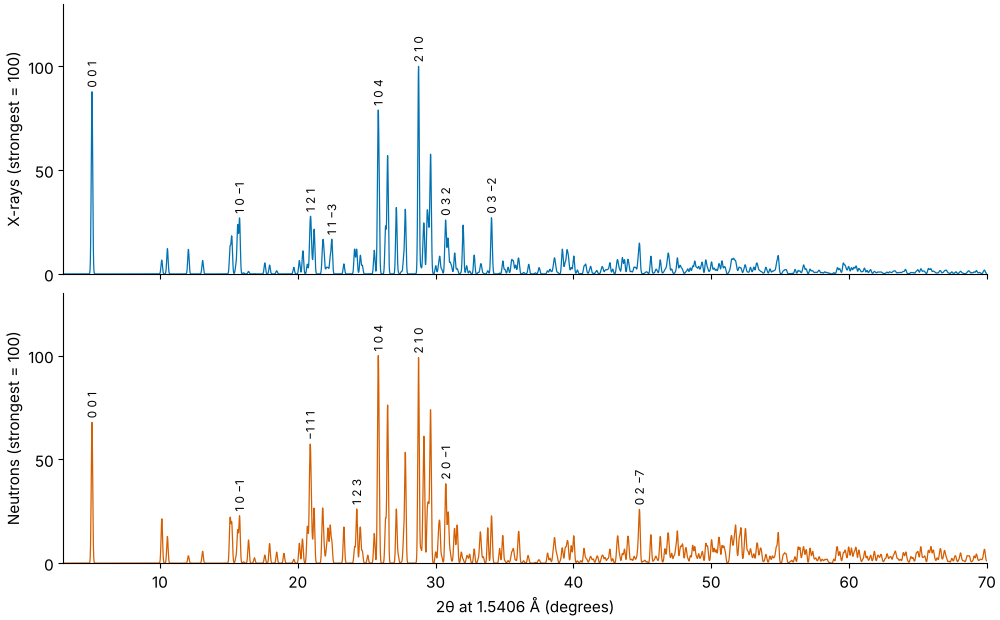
The calculated powder pattern of S67, for X-rays (top) and neutrons (bottom). Lines are given a full width of 0.12°, and some strong peaks are labelled, in the conventional cell of S67, by the reflection that adds the most at their top.

### Polymorph S67

DFT's static cell, in P1, has a = 6.066, b = 9.137 and c = 17.333 Å, with α = 81.0°, β = 88.8° and γ = 72.6°. The thermal strain comes from the learned potential's phonons in twelve strained cells. To first order it is the elastic compliance times Σ E·γ/V, where E is a mode's energy with its zero-point part, γ its Grüneisen tensor and V the volume. At 300 K that gives 2.27%, 2.39% and 1.93% along a, b and c. The cell then has a = 6.204, b = 9.357 and c = 17.669 Å, with α = 80.4°, β = 88.5° and γ = 71.1°, which is 5.6% larger in volume. The fractional coordinates are left as DFT's.

#### Thermal motion

An atom of mass m has U = Σ E·e·e*/(m·ω²), averaged over the mesh's wave vectors and summed over the branches, where E is a mode's energy with its zero-point part and e the atom's part of its eigenvector. These come from the learned potential's harmonic phonons, on a mesh of 12×8×4. A finite mesh misses a little of the longest waves' motion. At 300 K the distinct sites have the following, in Å², with B = 8π²U for the mean.

| Element and Wyckoff letter | x | y | z | Least U | Middle | Greatest | Mean U | B |
| --- | --- | --- | --- | --- | --- | --- | --- | --- |
| H a | 0.9210 | 0.2303 | 0.6124 | 0.0800 | 0.1233 | 0.4553 | 0.2195 | 17.33 |
| H a | 0.1591 | 0.2698 | 0.9134 | 0.0417 | 0.0818 | 0.1068 | 0.0768 | 6.06 |
| H a | 0.5267 | 0.9956 | 0.5210 | 0.0397 | 0.0516 | 0.0582 | 0.0499 | 3.94 |
| H a | 0.4093 | 0.8928 | 0.0390 | 0.0431 | 0.0631 | 0.0865 | 0.0642 | 5.07 |
| H a | 0.4798 | 0.7938 | 0.7305 | 0.0524 | 0.0678 | 0.1223 | 0.0808 | 6.38 |
| H a | 0.0378 | 0.1124 | 0.7934 | 0.0921 | 0.1126 | 0.1946 | 0.1331 | 10.51 |
| H a | 0.9981 | 0.4782 | 0.7126 | 0.0379 | 0.0656 | 0.1110 | 0.0715 | 5.65 |
| H a | 0.3913 | 0.2909 | 0.0309 | 0.0386 | 0.0553 | 0.0894 | 0.0611 | 4.82 |
| H a | 0.7956 | 0.5272 | 0.0169 | 0.0401 | 0.0497 | 0.1239 | 0.0712 | 5.62 |
| H a | 0.3078 | 0.1616 | 0.3353 | 0.0272 | 0.0359 | 0.1367 | 0.0666 | 5.26 |
| H a | 0.1340 | 0.3160 | 0.1889 | 0.0319 | 0.0363 | 0.0471 | 0.0384 | 3.04 |
| H a | 0.8193 | 0.9078 | 0.0370 | 0.0461 | 0.0677 | 0.0836 | 0.0658 | 5.20 |
| H a | 0.6440 | 0.3169 | 0.3587 | 0.0292 | 0.0392 | 0.0824 | 0.0503 | 3.97 |
| H a | 0.9875 | 0.1650 | 0.6435 | 0.0957 | 0.1069 | 0.5624 | 0.2550 | 20.14 |
| H a | 0.9686 | 0.4573 | 0.3114 | 0.0256 | 0.0500 | 0.0721 | 0.0492 | 3.89 |
| H a | 0.6463 | 0.3076 | 0.1978 | 0.0304 | 0.0390 | 0.0626 | 0.0440 | 3.47 |
| H a | 0.2299 | 0.6508 | 0.2055 | 0.0337 | 0.0456 | 0.0807 | 0.0533 | 4.21 |
| H a | 0.7741 | 0.4138 | 0.5039 | 0.0381 | 0.0519 | 0.0754 | 0.0551 | 4.35 |
| H a | 0.0116 | 0.1837 | 0.8128 | 0.0789 | 0.0976 | 0.2215 | 0.1327 | 10.48 |
| H a | 0.3317 | 0.5542 | 0.3581 | 0.0286 | 0.0324 | 0.0779 | 0.0463 | 3.66 |
| H a | 0.6909 | 0.7985 | 0.2955 | 0.0361 | 0.0382 | 0.0463 | 0.0402 | 3.17 |
| H a | 0.1971 | 0.5880 | 0.5942 | 0.0393 | 0.0682 | 0.0722 | 0.0599 | 4.73 |
| H a | 0.0613 | 0.9971 | 0.2230 | 0.0314 | 0.0418 | 0.1087 | 0.0606 | 4.79 |
| H a | 0.3782 | 0.7821 | 0.4146 | 0.0310 | 0.0366 | 0.0722 | 0.0466 | 3.68 |
| H a | 0.8705 | 0.7233 | 0.4328 | 0.0342 | 0.0355 | 0.0435 | 0.0377 | 2.98 |
| H a | 0.9091 | 0.9989 | 0.3683 | 0.0287 | 0.0393 | 0.0553 | 0.0411 | 3.25 |
| H a | 0.2442 | 0.7115 | 0.8457 | 0.0398 | 0.0925 | 0.1425 | 0.0916 | 7.23 |
| Ca a | 0.5761 | 0.9543 | 0.3947 | 0.0155 | 0.0243 | 0.0279 | 0.0226 | 1.78 |
| Ca a | 0.9434 | 0.2093 | 0.2862 | 0.0152 | 0.0172 | 0.0262 | 0.0195 | 1.54 |
| Ca a | 0.3380 | 0.4006 | 0.2702 | 0.0153 | 0.0164 | 0.0249 | 0.0189 | 1.49 |
| Ca a | 0.0906 | 0.7803 | 0.3158 | 0.0169 | 0.0214 | 0.0252 | 0.0212 | 1.67 |
| Ca a | 0.6803 | 0.5596 | 0.3872 | 0.0184 | 0.0196 | 0.0249 | 0.0209 | 1.65 |
| Rb a | 0.5842 | 0.0704 | 0.7521 | 0.0320 | 0.0472 | 0.0757 | 0.0517 | 4.08 |
| Rb a | 0.2429 | 0.6276 | 0.0206 | 0.0308 | 0.0418 | 0.0640 | 0.0455 | 3.59 |
| Rb a | 0.9454 | 0.2096 | 0.0601 | 0.0317 | 0.0339 | 0.0424 | 0.0360 | 2.84 |
| Rb a | 0.5029 | 0.0477 | 0.1663 | 0.0230 | 0.0281 | 0.0486 | 0.0332 | 2.62 |
| Rb a | 0.7507 | 0.6158 | 0.1584 | 0.0267 | 0.0291 | 0.0434 | 0.0331 | 2.61 |
| Rb a | 0.7791 | 0.5533 | 0.8565 | 0.0271 | 0.0346 | 0.0575 | 0.0397 | 3.14 |
| Rb a | 0.3032 | 0.3473 | 0.4928 | 0.0338 | 0.0368 | 0.0545 | 0.0417 | 3.29 |
| Rb a | 0.0548 | 0.9383 | 0.5264 | 0.0285 | 0.0336 | 0.0743 | 0.0455 | 3.59 |
| Rb a | 0.6889 | 0.6535 | 0.5918 | 0.0279 | 0.0396 | 0.0452 | 0.0376 | 2.97 |
| Sn a | 0.4512 | 0.2638 | 0.9307 | 0.0242 | 0.0306 | 0.0454 | 0.0334 | 2.64 |
| Sn a | 0.6073 | 0.9201 | 0.9617 | 0.0241 | 0.0304 | 0.0505 | 0.0350 | 2.76 |
| Sn a | 0.2859 | 0.4866 | 0.6940 | 0.0299 | 0.0336 | 0.0407 | 0.0347 | 2.74 |
| Sn a | 0.1853 | 0.7896 | 0.7447 | 0.0292 | 0.0395 | 0.0643 | 0.0444 | 3.50 |

| T (K) | Mean U of H | Mean U of Ca | Mean U of Rb | Mean U of Sn |
| --- | --- | --- | --- | --- |
| 0 | 0.0326 | 0.0033 | 0.0038 | 0.0029 |
| 100 | 0.0419 | 0.0077 | 0.0139 | 0.0126 |
| 200 | 0.0580 | 0.0140 | 0.0271 | 0.0247 |
| 300 | 0.0764 | 0.0206 | 0.0404 | 0.0369 |
| 400 | 0.0961 | 0.0273 | 0.0538 | 0.0491 |
| 600 | 0.1371 | 0.0408 | 0.0806 | 0.0736 |
| 900 | 0.2007 | 0.0610 | 0.1209 | 0.1103 |

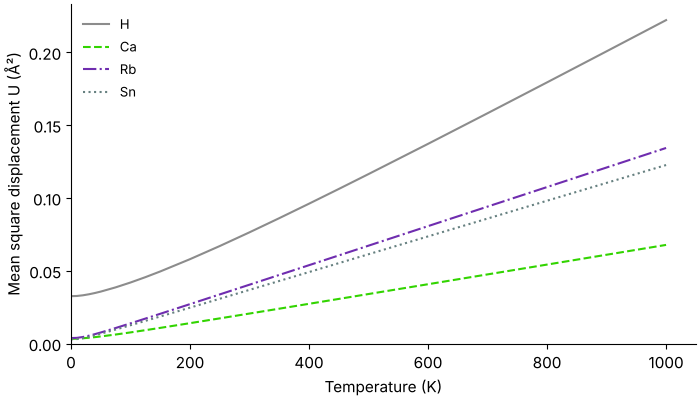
The harmonic mean square displacement along one direction in S67, averaged over directions and over each element's atoms. What remains at 0 K is zero-point motion.

#### The strongest X-ray line, worked through

For 0 0 1, d = 17.4154 Å, so 2θ = 5.07° and sin θ/λ = 0.0287 per Å. Each element's sum is over its atoms in the calculated cell of 45, and holds their phases and thermal factors.

| Element | f (electrons) | Sum, real part | Imaginary part |
| --- | --- | --- | --- |
| H | 0.99 | −2.285 | 3.212 |
| Ca | 19.67 | −2.299 | 4.140 |
| Rb | 36.62 | 0.775 | −0.247 |
| Sn | 49.63 | 1.497 | −2.593 |

Adding f times each sum gives |F| = 76.6 electrons. The line's strength is |F|² times the number of equivalent reflections, 2, times the Lorentz and polarisation factor (1 + cos²2θ)/(sin²θ·cos θ) = 1019.3. Neutrons have the same form without the factor 1 + cos²2θ.

#### Lines

From 2θ = 3.1° to 70°, 523 distinct reflections reach 1% of the strongest for X-rays or for neutrons. These are the 150 strongest. Reflections that overlap are listed apart.

| h k l | d (Å) | 2θ (°) | Equivalents | X-ray F (electrons) | X-ray strength (strongest = 100) | Neutron F (fm) | Neutron strength (strongest = 100) |
| --- | --- | --- | --- | --- | --- | --- | --- |
| 0 0 1 | 17.4154 | 5.07 | 2 | 76.6 | 100.0 | 16.3 | 89.2 |
| 0 1 0 | 8.7280 | 10.13 | 2 | 38.7 | 6.3 | 13.0 | 14.2 |
| 0 0 2 | 8.7077 | 10.15 | 2 | 18.2 | 1.4 | 13.2 | 14.6 |
| 0 1 1 | 8.3835 | 10.54 | 2 | 59.6 | 13.9 | 14.7 | 16.9 |
| 0 1 −1 | 7.3284 | 12.07 | 2 | 67.3 | 13.5 | 8.9 | 4.7 |
| 0 1 2 | 6.7537 | 13.10 | 2 | 54.1 | 7.4 | 12.2 | 7.5 |
| 1 0 0 | 5.8668 | 15.09 | 2 | 86.4 | 14.1 | 26.8 | 27.5 |
| 1 1 0 | 5.8207 | 15.21 | 2 | 99.5 | 18.4 | 24.3 | 22.2 |
| 1 1 1 | 5.6606 | 15.64 | 2 | 121.9 | 26.1 | 23.8 | 20.3 |
| 1 0 −1 | 5.6114 | 15.78 | 2 | 132.0 | 30.1 | 29.0 | 29.5 |
| 1 1 −1 | 5.3903 | 16.43 | 2 | 29.6 | 1.4 | 21.3 | 14.7 |
| 1 1 2 | 5.0319 | 17.61 | 2 | 66.4 | 6.1 | 13.4 | 5.1 |
| 1 0 −2 | 4.9351 | 17.96 | 2 | 60.8 | 4.9 | 21.3 | 12.4 |
| 1 0 2 | 4.7988 | 18.47 | 2 | 37.6 | 1.8 | 16.5 | 7.0 |
| 1 1 −2 | 4.6670 | 19.00 | 2 | 6.5 | 0.1 | 16.0 | 6.2 |
| 0 2 1 | 4.4102 | 20.12 | 2 | 83.7 | 7.3 | 24.0 | 12.6 |
| 0 2 0 | 4.3640 | 20.33 | 2 | 47.0 | 2.3 | 23.9 | 12.2 |
| 0 0 4 | 4.3539 | 20.38 | 2 | 104.6 | 11.1 | 14.4 | 4.4 |
| 1 1 3 | 4.2884 | 20.70 | 2 | 73.3 | 5.3 | 32.4 | 21.6 |
| 1 −1 0 | 4.2700 | 20.79 | 2 | 7.5 | 0.1 | 18.7 | 7.1 |
| −1 1 1 | 4.2503 | 20.88 | 2 | 131.7 | 16.8 | 51.7 | 54.1 |
| 1 2 1 | 4.2360 | 20.95 | 2 | 154.0 | 22.8 | 45.0 | 40.7 |
| 1 2 0 | 4.2170 | 21.05 | 2 | 71.0 | 4.8 | 23.0 | 10.5 |
| 0 2 2 | 4.1917 | 21.18 | 2 | 121.5 | 13.9 | 33.2 | 21.7 |
| 1 0 −3 | 4.1903 | 21.19 | 2 | 51.6 | 2.5 | 19.5 | 7.5 |
| 0 1 4 | 4.1850 | 21.21 | 2 | 99.6 | 9.3 | 18.2 | 6.5 |
| 0 2 −1 | 4.0758 | 21.79 | 2 | 87.9 | 6.9 | 36.4 | 24.7 |
| 1 0 3 | 4.0655 | 21.84 | 2 | 121.4 | 13.0 | 28.2 | 14.7 |
| 1 −1 1 | 4.0512 | 21.92 | 2 | 89.7 | 7.0 | 19.3 | 6.8 |
| 1 2 2 | 4.0219 | 22.08 | 2 | 62.8 | 3.4 | 21.5 | 8.4 |
| −1 1 2 | 4.0013 | 22.20 | 2 | 62.0 | 3.3 | 34.5 | 21.5 |
| 1 2 −1 | 3.9737 | 22.35 | 2 | 100.7 | 8.5 | 36.1 | 23.2 |
| 1 1 −3 | 3.9528 | 22.47 | 2 | 149.2 | 18.5 | 27.1 | 12.9 |
| 0 2 3 | 3.8067 | 23.35 | 2 | 84.6 | 5.5 | 37.5 | 22.9 |
| 1 −1 2 | 3.6859 | 24.13 | 2 | 137.0 | 13.5 | 25.6 | 10.0 |
| 1 2 3 | 3.6636 | 24.27 | 2 | 99.7 | 7.0 | 39.0 | 23.0 |
| 0 1 −4 | 3.6597 | 24.30 | 2 | 49.2 | 1.7 | 26.5 | 10.6 |
| 1 1 4 | 3.6309 | 24.50 | 2 | 26.7 | 0.5 | 21.4 | 6.8 |
| −1 1 3 | 3.6237 | 24.55 | 2 | 119.3 | 9.9 | 35.0 | 18.2 |
| 1 2 −2 | 3.6033 | 24.69 | 2 | 81.3 | 4.5 | 22.6 | 7.5 |
| 0 0 5 | 3.4831 | 25.55 | 2 | 142.9 | 13.0 | 37.0 | 18.8 |
| 1 0 4 | 3.4468 | 25.83 | 2 | 332.6 | 68.8 | 85.9 | 99.2 |
| 0 1 5 | 3.4386 | 25.89 | 2 | 245.5 | 37.3 | 64.9 | 56.4 |
| 0 2 4 | 3.3769 | 26.37 | 2 | 206.7 | 25.4 | 45.7 | 27.0 |
| 1 1 −4 | 3.3579 | 26.52 | 2 | 331.8 | 64.7 | 88.5 | 100.0 |
| 1 −1 3 | 3.2812 | 27.15 | 2 | 255.3 | 36.4 | 52.9 | 34.1 |
| −1 1 4 | 3.2200 | 27.68 | 2 | 119.6 | 7.7 | 35.4 | 14.8 |
| 1 2 −3 | 3.2057 | 27.81 | 2 | 257.0 | 35.1 | 77.2 | 69.5 |
| 1 1 5 | 3.1020 | 28.76 | 2 | 202.4 | 20.3 | 61.6 | 41.5 |
| 2 1 0 | 3.1007 | 28.77 | 2 | 436.4 | 94.2 | 90.4 | 89.5 |
| −1 2 1 | 3.0831 | 28.94 | 2 | 83.6 | 3.4 | 28.6 | 8.9 |
| 2 1 1 | 3.0672 | 29.09 | 2 | 123.9 | 7.4 | 35.2 | 13.3 |
| 1 3 1 | 3.0642 | 29.12 | 2 | 74.4 | 2.7 | 37.9 | 15.4 |
| 0 1 −5 | 3.0638 | 29.12 | 2 | 107.0 | 5.5 | 28.1 | 8.4 |
| 1 −2 0 | 3.0587 | 29.17 | 2 | 199.8 | 19.2 | 74.5 | 59.2 |
| 2 1 −1 | 3.0384 | 29.37 | 2 | 124.4 | 7.3 | 5.1 | 0.3 |
| 1 0 −5 | 3.0356 | 29.40 | 2 | 230.1 | 25.0 | 52.1 | 28.5 |
| 1 3 0 | 3.0261 | 29.49 | 2 | 207.9 | 20.3 | 53.7 | 30.1 |
| −1 2 2 | 3.0136 | 29.62 | 2 | 274.9 | 35.1 | 74.4 | 57.4 |
| 1 3 2 | 3.0097 | 29.66 | 2 | 276.2 | 35.4 | 67.2 | 46.6 |
| 0 2 5 | 2.9751 | 30.01 | 2 | 100.2 | 4.5 | 26.6 | 7.1 |
| 1 0 5 | 2.9561 | 30.21 | 2 | 86.4 | 3.3 | 42.1 | 17.7 |
| 1 −2 1 | 2.9467 | 30.31 | 2 | 136.0 | 8.2 | 47.3 | 22.2 |
| 0 3 0 | 2.9093 | 30.71 | 2 | 112.3 | 5.4 | 19.2 | 3.6 |
| 0 3 2 | 2.9092 | 30.71 | 2 | 164.5 | 11.6 | 19.5 | 3.7 |
| 2 0 −1 | 2.9071 | 30.73 | 2 | 102.7 | 4.5 | 42.0 | 17.1 |
| 1 3 −1 | 2.9050 | 30.75 | 2 | 106.0 | 4.8 | 28.4 | 7.8 |
| 0 1 6 | 2.9032 | 30.77 | 2 | 90.7 | 3.5 | 29.7 | 8.5 |
| 1 −1 4 | 2.9019 | 30.79 | 2 | 82.7 | 2.9 | 28.3 | 7.7 |
| 1 2 5 | 2.8909 | 30.91 | 2 | 205.9 | 18.0 | 47.3 | 21.4 |
| 1 1 −5 | 2.8872 | 30.95 | 2 | 36.5 | 0.6 | 36.0 | 12.4 |
| 0 2 −4 | 2.8533 | 31.32 | 2 | 36.3 | 0.5 | 27.6 | 7.1 |
| −1 1 5 | 2.8475 | 31.39 | 2 | 165.1 | 11.2 | 44.4 | 18.3 |
| 2 2 −1 | 2.8333 | 31.55 | 2 | 29.6 | 0.4 | 32.8 | 9.9 |
| 2 2 2 | 2.8303 | 31.59 | 2 | 74.6 | 2.3 | 39.6 | 14.4 |
| 2 0 −2 | 2.8057 | 31.87 | 2 | 44.1 | 0.8 | 27.7 | 6.9 |
| 0 3 −1 | 2.7948 | 32.00 | 2 | 164.4 | 10.6 | 12.8 | 1.5 |
| 0 3 3 | 2.7945 | 32.00 | 2 | 202.5 | 16.1 | 10.0 | 0.9 |
| 2 0 2 | 2.7548 | 32.47 | 2 | 64.7 | 1.6 | 25.5 | 5.7 |
| 1 3 −2 | 2.7279 | 32.80 | 2 | 166.5 | 10.3 | 32.4 | 9.0 |
| 2 2 −2 | 2.6952 | 33.21 | 2 | 15.7 | 0.1 | 32.3 | 8.7 |
| 2 2 3 | 2.6908 | 33.27 | 2 | 83.4 | 2.5 | 29.4 | 7.2 |
| 2 0 −3 | 2.6506 | 33.79 | 2 | 71.4 | 1.8 | 52.6 | 22.4 |
| 0 3 −2 | 2.6306 | 34.05 | 2 | 265.9 | 24.3 | 53.0 | 22.4 |
| 2 0 3 | 2.5869 | 34.65 | 2 | 37.2 | 0.5 | 34.6 | 9.3 |
| 1 0 6 | 2.5709 | 34.87 | 2 | 89.1 | 2.6 | 39.7 | 12.0 |
| −2 1 2 | 2.4915 | 36.02 | 2 | 93.1 | 2.6 | 29.2 | 6.1 |
| 0 0 7 | 2.4879 | 36.07 | 2 | 67.0 | 1.4 | 27.7 | 5.5 |
| 2 2 5 | 2.3284 | 38.64 | 2 | 164.9 | 7.1 | 45.5 | 13.1 |
| 2 3 4 | 2.2972 | 39.18 | 2 | 204.9 | 10.6 | 37.2 | 8.6 |
| 2 1 −5 | 2.2851 | 39.40 | 2 | 122.0 | 3.7 | 32.8 | 6.6 |
| 2 0 −5 | 2.2779 | 39.53 | 2 | 204.5 | 10.4 | 38.7 | 9.1 |
| 1 4 3 | 2.2732 | 39.62 | 2 | 93.9 | 2.2 | 36.9 | 8.2 |
| 1 −3 1 | 2.2607 | 39.84 | 2 | 94.3 | 2.2 | 35.9 | 7.7 |
| 0 3 6 | 2.2512 | 40.02 | 2 | 82.6 | 1.6 | 33.0 | 6.5 |
| 0 2 −6 | 2.2499 | 40.04 | 2 | 159.0 | 6.1 | 33.4 | 6.6 |
| 2 4 2 | 2.1180 | 42.65 | 2 | 167.8 | 5.9 | 40.0 | 8.5 |
| 2 −2 1 | 2.0931 | 43.19 | 2 | 137.8 | 3.9 | 33.9 | 6.0 |
| 1 3 7 | 2.0907 | 43.24 | 2 | 114.2 | 2.6 | 35.5 | 6.5 |
| 2 4 −1 | 2.0592 | 43.93 | 2 | 128.1 | 3.2 | 41.2 | 8.5 |
| 1 −3 3 | 2.0567 | 43.99 | 2 | 107.5 | 2.3 | 33.1 | 5.5 |
| 2 −2 2 | 2.0256 | 44.70 | 2 | 182.0 | 6.2 | 39.1 | 7.5 |
| 0 2 −7 | 2.0211 | 44.81 | 2 | 251.2 | 11.8 | 65.8 | 21.1 |
| 2 4 −2 | 1.9869 | 45.62 | 2 | 210.4 | 8.0 | 40.4 | 7.7 |
| 1 1 −8 | 1.9867 | 45.63 | 2 | 22.8 | 0.1 | 39.1 | 7.2 |
| 0 1 9 | 1.9595 | 46.30 | 2 | 181.6 | 5.7 | 45.6 | 9.6 |
| −1 3 6 | 1.9581 | 46.33 | 2 | 107.5 | 2.0 | 39.7 | 7.2 |
| 3 3 1 | 1.9458 | 46.64 | 2 | 94.1 | 1.5 | 42.8 | 8.3 |
| 0 4 −3 | 1.9387 | 46.82 | 2 | 150.1 | 3.8 | 36.5 | 6.0 |
| 1 −3 4 | 1.9365 | 46.88 | 2 | 131.1 | 2.9 | 35.0 | 5.5 |
| 0 0 9 | 1.9350 | 46.92 | 2 | 180.0 | 5.5 | 40.1 | 7.2 |
| 2 1 −7 | 1.9151 | 47.43 | 2 | 69.7 | 0.8 | 36.4 | 5.8 |
| 3 3 −1 | 1.9113 | 47.54 | 2 | 136.5 | 3.1 | 44.4 | 8.7 |
| −2 2 5 | 1.9106 | 47.55 | 2 | 117.9 | 2.3 | 35.8 | 5.6 |
| 1 4 −4 | 1.9106 | 47.55 | 2 | 147.0 | 3.5 | 36.2 | 5.8 |
| 2 4 −3 | 1.8986 | 47.87 | 2 | 116.4 | 2.2 | 37.4 | 6.1 |
| 3 0 2 | 1.8959 | 47.95 | 2 | 70.4 | 0.8 | 38.7 | 6.5 |
| 3 3 3 | 1.8869 | 48.19 | 2 | 81.0 | 1.0 | 41.6 | 7.4 |
| 3 1 4 | 1.8644 | 48.81 | 2 | 204.0 | 6.4 | 48.1 | 9.7 |
| 3 0 3 | 1.8366 | 49.60 | 2 | 178.6 | 4.7 | 41.7 | 7.1 |
| 2 4 6 | 1.8318 | 49.73 | 2 | 99.6 | 1.5 | 43.3 | 7.7 |
| 3 2 −4 | 1.8220 | 50.02 | 2 | 201.4 | 5.9 | 56.4 | 12.8 |
| 3 0 −4 | 1.8044 | 50.54 | 2 | 138.7 | 2.7 | 44.5 | 7.9 |
| −2 3 2 | 1.8019 | 50.62 | 2 | 132.7 | 2.5 | 42.5 | 7.2 |
| 3 3 −3 | 1.7968 | 50.77 | 2 | 165.7 | 3.9 | 40.1 | 6.3 |
| 2 5 2 | 1.7922 | 50.91 | 2 | 95.8 | 1.3 | 43.7 | 7.5 |
| 3 1 5 | 1.7763 | 51.40 | 2 | 117.5 | 1.9 | 45.2 | 7.9 |
| −3 1 2 | 1.7737 | 51.48 | 2 | 171.7 | 4.0 | 46.9 | 8.5 |
| 0 5 1 | 1.7664 | 51.71 | 2 | 145.9 | 2.9 | 48.3 | 8.9 |
| 3 1 −5 | 1.7646 | 51.76 | 2 | 134.2 | 2.4 | 42.6 | 6.9 |
| 3 3 5 | 1.7568 | 52.01 | 2 | 138.3 | 2.6 | 40.5 | 6.2 |
| 1 5 5 | 1.7558 | 52.05 | 2 | 78.0 | 0.8 | 45.5 | 7.8 |
| 0 3 −7 | 1.7519 | 52.17 | 2 | 65.7 | 0.6 | 49.6 | 9.3 |
| 0 3 9 | 1.7516 | 52.18 | 2 | 112.7 | 1.7 | 46.8 | 8.2 |
| −1 2 9 | 1.7431 | 52.45 | 2 | 157.7 | 3.3 | 49.3 | 9.1 |
| 0 0 10 | 1.7415 | 52.50 | 2 | 67.4 | 0.6 | 43.2 | 7.0 |
| 1 4 8 | 1.7306 | 52.86 | 2 | 141.1 | 2.6 | 41.8 | 6.5 |
| 2 −1 7 | 1.7153 | 53.37 | 2 | 167.7 | 3.5 | 49.6 | 8.9 |
| 1 1 10 | 1.7070 | 53.65 | 2 | 93.2 | 1.1 | 39.6 | 5.6 |
| 0 5 5 | 1.6767 | 54.70 | 2 | 74.2 | 0.7 | 41.0 | 5.9 |
| 2 3 −7 | 1.6719 | 54.87 | 2 | 240.9 | 6.9 | 63.5 | 14.0 |
| 1 1 −10 | 1.6324 | 56.31 | 2 | 115.6 | 1.5 | 48.3 | 7.8 |
| 2 5 −3 | 1.6291 | 56.44 | 2 | 114.9 | 1.5 | 50.5 | 8.5 |
| −2 3 6 | 1.6171 | 56.89 | 2 | 125.1 | 1.7 | 40.8 | 5.5 |
| −2 2 8 | 1.6100 | 57.17 | 2 | 141.2 | 2.1 | 49.6 | 8.0 |
| 1 5 −4 | 1.6050 | 57.36 | 2 | 107.8 | 1.2 | 44.8 | 6.5 |
| 2 5 −4 | 1.5623 | 59.08 | 2 | 67.5 | 0.5 | 44.2 | 6.1 |
| 2 5 7 | 1.5604 | 59.16 | 2 | 138.8 | 1.9 | 44.0 | 6.0 |
| 3 5 −4 | 1.4297 | 65.20 | 2 | 108.1 | 0.9 | 46.1 | 5.7 |
| 4 4 4 | 1.4152 | 65.96 | 2 | 129.8 | 1.3 | 48.8 | 6.3 |

### Limits

As a test, six supercells were drawn from the harmonic phonons' own distribution of displacements, with zero-point motion. This is the rms force that the harmonic constants miss in them, as a share of the whole, at the first of 100, 300 and 600 K where it passes 40%. A large share need not shift an element's mean frequency much.

| T (K) | All atoms of S67 | H | Ca | Rb | Sn |
| --- | --- | --- | --- | --- | --- |
| 100 | 81% | 88% | 39% | 58% | 39% |

Texture, absorption, anomalous scattering and diffuse scattering are left out. The peaks' angles have no error bar, since the learned potential's relaxed structure is too far from DFT's for their lines to be compared. For these phonons DFT's structure of S67 was relaxed afresh in the learned potential, which changed it by −0.6% in volume and up to 0.98 Å in an atom's place. Only the thermal motion and expansion come from the result, which can differ from the search's structure too. In S67 81% of the rms force at 100 K isn't harmonic, so its values at that temperature and above are rough. No separate long-range electric term is added to the phonons, so the splitting of longitudinal from transverse optical modes is missing at Γ and rough near it. Ordinary hydrogen gives neutrons a large incoherent background, and the deuteride's strengths would differ.

## Local structure and the atoms' vibrations of polymorph S67

The phonons here are calculated in the learned interatomic potential that was used for the structure search.

Total scattering and X-ray absorption fine structure see distances between atoms, blurred by vibration. Neighbours tend to move together, so the blur is less than their separate motions would give. For two atoms joined by the unit vector d, the mean square relative displacement is σ² = d·U₁·d + d·U₂·d − 2⟨(d·u₁)(d·u₂)⟩, where U is an atom's own mean square displacement and the last term is summed over all the phonons with their phases.

### Polymorph S67

The phonons are the learned potential's, from a supercell of 270 atoms and a mesh of 12×8×4 wave vectors. Distances are those of its static structure, with no thermal expansion.

#### Near contacts

Each row is a set of contacts that symmetry makes equal, in the first shell of its two elements. Two elements are listed if their shortest distance is within 1.25 times the larger of their nearest-neighbour distances. A shell ends at the widest gap in their distances that begins within 1.35 times the shortest. σ² is in Å². The last column is the share of the two atoms' separate motion at 300 K that their moving together removes.

| Pair | Length (Å) | In the primitive cell | σ² at 20 K | σ² at 100 K | σ² at 200 K | σ² at 300 K | σ² at 450 K | σ² at 600 K | Correlation |
| --- | --- | --- | --- | --- | --- | --- | --- | --- | --- |
| H–H | 0.747 | 1 | 0.0077 | 0.0077 | 0.0077 | 0.0077 | 0.0077 | 0.0077 | 96% |
| H–H | 0.753 | 1 | 0.0080 | 0.0080 | 0.0080 | 0.0080 | 0.0080 | 0.0080 | 96% |
| Ca–H | 2.165 | 1 | 0.0157 | 0.0159 | 0.0164 | 0.0172 | 0.0190 | 0.0213 | 65% |
| Ca–H | 2.200 | 1 | 0.0172 | 0.0173 | 0.0176 | 0.0183 | 0.0202 | 0.0228 | 71% |
| Ca–H | 2.205 | 1 | 0.0182 | 0.0186 | 0.0196 | 0.0211 | 0.0243 | 0.0282 | 65% |
| Ca–H | 2.206 | 1 | 0.0152 | 0.0155 | 0.0161 | 0.0169 | 0.0186 | 0.0209 | 63% |
| Ca–H | 2.214 | 1 | 0.0171 | 0.0173 | 0.0177 | 0.0185 | 0.0204 | 0.0230 | 72% |
| Ca–H | 2.215 | 1 | 0.0181 | 0.0182 | 0.0186 | 0.0193 | 0.0212 | 0.0240 | 69% |
| Ca–H | 2.217 | 1 | 0.0175 | 0.0178 | 0.0185 | 0.0196 | 0.0221 | 0.0253 | 65% |
| Ca–H | 2.219 | 1 | 0.0154 | 0.0158 | 0.0165 | 0.0175 | 0.0196 | 0.0222 | 62% |
| Ca–H | 2.240 | 1 | 0.0183 | 0.0187 | 0.0195 | 0.0208 | 0.0237 | 0.0273 | 59% |
| Ca–H | 2.247 | 1 | 0.0181 | 0.0183 | 0.0187 | 0.0196 | 0.0217 | 0.0246 | 61% |
| Ca–H | 2.256 | 1 | 0.0190 | 0.0192 | 0.0196 | 0.0205 | 0.0228 | 0.0261 | 65% |
| Ca–H | 2.259 | 1 | 0.0163 | 0.0166 | 0.0175 | 0.0188 | 0.0214 | 0.0245 | 57% |
| Ca–H | 2.260 | 1 | 0.0186 | 0.0188 | 0.0192 | 0.0201 | 0.0223 | 0.0255 | 61% |
| Ca–H | 2.262 | 1 | 0.0173 | 0.0177 | 0.0185 | 0.0197 | 0.0223 | 0.0256 | 61% |
| Ca–H | 2.270 | 1 | 0.0174 | 0.0177 | 0.0185 | 0.0196 | 0.0222 | 0.0255 | 61% |
| Ca–H | 2.271 | 1 | 0.0198 | 0.0199 | 0.0202 | 0.0210 | 0.0234 | 0.0267 | 67% |
| Ca–H | 2.278 | 1 | 0.0204 | 0.0205 | 0.0210 | 0.0221 | 0.0250 | 0.0288 | 62% |
| Ca–H | 2.289 | 1 | 0.0201 | 0.0205 | 0.0214 | 0.0229 | 0.0263 | 0.0307 | 59% |
| Ca–H | 2.290 | 1 | 0.0198 | 0.0199 | 0.0204 | 0.0214 | 0.0240 | 0.0276 | 60% |
| Ca–H | 2.291 | 1 | 0.0198 | 0.0200 | 0.0206 | 0.0217 | 0.0245 | 0.0282 | 60% |
| Ca–H | 2.293 | 1 | 0.0212 | 0.0218 | 0.0230 | 0.0251 | 0.0294 | 0.0348 | 57% |
| Ca–H | 2.302 | 1 | 0.0205 | 0.0209 | 0.0218 | 0.0233 | 0.0268 | 0.0313 | 61% |
| Ca–H | 2.324 | 1 | 0.0214 | 0.0217 | 0.0226 | 0.0242 | 0.0279 | 0.0328 | 53% |
| Ca–H | 2.345 | 1 | 0.0203 | 0.0208 | 0.0221 | 0.0242 | 0.0284 | 0.0335 | 54% |
| Ca–H | 2.368 | 1 | 0.0225 | 0.0228 | 0.0237 | 0.0256 | 0.0299 | 0.0353 | 54% |
| Ca–H | 2.371 | 1 | 0.0224 | 0.0228 | 0.0239 | 0.0258 | 0.0303 | 0.0358 | 55% |
| Ca–H | 2.396 | 1 | 0.0251 | 0.0254 | 0.0269 | 0.0296 | 0.0356 | 0.0429 | 52% |
| Ca–H | 2.399 | 1 | 0.0233 | 0.0238 | 0.0253 | 0.0277 | 0.0330 | 0.0394 | 52% |
| Ca–H | 2.406 | 1 | 0.0263 | 0.0276 | 0.0307 | 0.0352 | 0.0440 | 0.0540 | 47% |
| Ca–H | 2.407 | 1 | 0.0288 | 0.0334 | 0.0419 | 0.0521 | 0.0693 | 0.0877 | 35% |
| Ca–H | 2.417 | 1 | 0.0262 | 0.0267 | 0.0284 | 0.0316 | 0.0383 | 0.0464 | 54% |
| Ca–H | 2.448 | 1 | 0.0279 | 0.0298 | 0.0345 | 0.0410 | 0.0528 | 0.0658 | 42% |
| Ca–H | 2.498 | 1 | 0.0277 | 0.0288 | 0.0320 | 0.0369 | 0.0463 | 0.0570 | 41% |
| Ca–H | 2.530 | 1 | 0.0276 | 0.0289 | 0.0323 | 0.0374 | 0.0470 | 0.0580 | 43% |
| Rb–H | 2.672 | 1 | 0.0225 | 0.0235 | 0.0253 | 0.0279 | 0.0334 | 0.0400 | 61% |
| Rb–H | 2.729 | 1 | 0.0274 | 0.0286 | 0.0311 | 0.0351 | 0.0434 | 0.0532 | 59% |
| Rb–H | 2.739 | 1 | 0.0275 | 0.0290 | 0.0330 | 0.0390 | 0.0499 | 0.0621 | 66% |
| Rb–H | 2.746 | 1 | 0.0233 | 0.0253 | 0.0288 | 0.0332 | 0.0412 | 0.0504 | 51% |
| Rb–H | 2.746 | 1 | 0.0282 | 0.0293 | 0.0320 | 0.0366 | 0.0456 | 0.0561 | 61% |
| Rb–H | 2.799 | 1 | 0.0279 | 0.0300 | 0.0352 | 0.0423 | 0.0548 | 0.0685 | 58% |
| Rb–H | 2.817 | 1 | 0.0267 | 0.0289 | 0.0334 | 0.0394 | 0.0503 | 0.0625 | 55% |
| Rb–H | 2.828 | 1 | 0.0274 | 0.0294 | 0.0335 | 0.0392 | 0.0498 | 0.0617 | 41% |
| Rb–H | 2.831 | 1 | 0.0276 | 0.0305 | 0.0361 | 0.0434 | 0.0564 | 0.0707 | 55% |
| Rb–H | 2.850 | 1 | 0.0344 | 0.0374 | 0.0459 | 0.0573 | 0.0770 | 0.0980 | 53% |
| Rb–H | 2.879 | 1 | 0.0285 | 0.0328 | 0.0413 | 0.0519 | 0.0697 | 0.0886 | 43% |
| Rb–H | 2.881 | 1 | 0.0321 | 0.0343 | 0.0396 | 0.0475 | 0.0618 | 0.0776 | 49% |
| Rb–H | 2.887 | 1 | 0.0255 | 0.0278 | 0.0321 | 0.0377 | 0.0478 | 0.0592 | 43% |
| Rb–H | 2.891 | 1 | 0.0276 | 0.0323 | 0.0407 | 0.0509 | 0.0681 | 0.0865 | 33% |
| Rb–H | 2.914 | 1 | 0.0216 | 0.0258 | 0.0327 | 0.0403 | 0.0526 | 0.0658 | 41% |
| Rb–H | 2.920 | 1 | 0.0299 | 0.0345 | 0.0429 | 0.0533 | 0.0711 | 0.0902 | 41% |
| Rb–H | 2.920 | 1 | 0.0348 | 0.0385 | 0.0474 | 0.0592 | 0.0795 | 0.1013 | 51% |
| Rb–H | 2.920 | 1 | 0.0268 | 0.0317 | 0.0399 | 0.0494 | 0.0654 | 0.0826 | 36% |
| Rb–H | 2.928 | 1 | 0.0366 | 0.0406 | 0.0500 | 0.0625 | 0.0841 | 0.1073 | 36% |
| Rb–H | 2.937 | 1 | 0.0327 | 0.0360 | 0.0438 | 0.0542 | 0.0721 | 0.0914 | 44% |
| Rb–H | 2.952 | 1 | 0.0331 | 0.0372 | 0.0450 | 0.0552 | 0.0733 | 0.0929 | 40% |
| Rb–H | 2.953 | 1 | 0.0314 | 0.0362 | 0.0449 | 0.0558 | 0.0745 | 0.0946 | 44% |
| Rb–H | 2.967 | 1 | 0.0187 | 0.0337 | 0.0549 | 0.0766 | 0.1096 | 0.1428 | 25% |
| Rb–H | 2.968 | 1 | 0.0362 | 0.0412 | 0.0520 | 0.0660 | 0.0896 | 0.1147 | 41% |
| Rb–H | 2.970 | 1 | 0.0392 | 0.0446 | 0.0577 | 0.0743 | 0.1020 | 0.1313 | 39% |
| Rb–H | 2.971 | 1 | 0.0302 | 0.0352 | 0.0441 | 0.0549 | 0.0732 | 0.0929 | 26% |
| Rb–H | 2.986 | 1 | 0.0229 | 0.0290 | 0.0387 | 0.0490 | 0.0657 | 0.0833 | 35% |
| Rb–H | 2.988 | 1 | 0.0346 | 0.0402 | 0.0523 | 0.0670 | 0.0915 | 0.1174 | 33% |
| Rb–H | 2.990 | 1 | 0.0280 | 0.0314 | 0.0378 | 0.0457 | 0.0596 | 0.0749 | 35% |
| Rb–H | 2.992 | 1 | 0.0343 | 0.0407 | 0.0527 | 0.0676 | 0.0925 | 0.1188 | 34% |
| Rb–H | 2.993 | 1 | 0.0479 | 0.0505 | 0.0629 | 0.0805 | 0.1105 | 0.1424 | 49% |
| Rb–H | 3.021 | 1 | 0.0339 | 0.0379 | 0.0456 | 0.0560 | 0.0743 | 0.0942 | 41% |
| Rb–H | 3.027 | 1 | 0.0521 | 0.0571 | 0.0732 | 0.0952 | 0.1324 | 0.1714 | 48% |
| Rb–H | 3.029 | 1 | 0.0433 | 0.0506 | 0.0680 | 0.0894 | 0.1247 | 0.1614 | 40% |
| Rb–H | 3.032 | 1 | 0.0296 | 0.0459 | 0.0695 | 0.0947 | 0.1341 | 0.1746 | 29% |
| Rb–H | 3.040 | 1 | 0.0435 | 0.0530 | 0.0736 | 0.0980 | 0.1375 | 0.1786 | 35% |
| Rb–H | 3.042 | 1 | 0.0555 | 0.0620 | 0.0821 | 0.1085 | 0.1523 | 0.1980 | 44% |
| Rb–H | 3.047 | 1 | 0.0364 | 0.0406 | 0.0492 | 0.0610 | 0.0816 | 0.1039 | 27% |
| Rb–H | 3.055 | 1 | 0.0247 | 0.0290 | 0.0364 | 0.0447 | 0.0587 | 0.0737 | 32% |
| Rb–H | 3.061 | 1 | 0.0262 | 0.0335 | 0.0456 | 0.0589 | 0.0803 | 0.1027 | 23% |
| Rb–H | 3.064 | 1 | 0.0347 | 0.0411 | 0.0523 | 0.0660 | 0.0894 | 0.1143 | 31% |
| Rb–H | 3.066 | 1 | 0.0370 | 0.0439 | 0.0566 | 0.0723 | 0.0987 | 0.1267 | 24% |
| Rb–H | 3.068 | 1 | 0.0364 | 0.0423 | 0.0538 | 0.0683 | 0.0929 | 0.1191 | 28% |
| Rb–H | 3.068 | 1 | 0.0412 | 0.0499 | 0.0660 | 0.0858 | 0.1188 | 0.1535 | 19% |
| Rb–H | 3.078 | 1 | 0.0370 | 0.0413 | 0.0504 | 0.0627 | 0.0841 | 0.1073 | 26% |
| Rb–H | 3.079 | 1 | 0.0397 | 0.0452 | 0.0580 | 0.0745 | 0.1022 | 0.1314 | 28% |
| Rb–H | 3.085 | 1 | 0.0342 | 0.0441 | 0.0605 | 0.0796 | 0.1106 | 0.1430 | 23% |
| Rb–H | 3.092 | 1 | 0.0549 | 0.0688 | 0.0968 | 0.1308 | 0.1857 | 0.2425 | 13% |
| Rb–H | 3.101 | 1 | 0.0458 | 0.0496 | 0.0627 | 0.0807 | 0.1111 | 0.1432 | 47% |
| Rb–H | 3.108 | 1 | 0.0436 | 0.0508 | 0.0657 | 0.0849 | 0.1172 | 0.1513 | 28% |
| Rb–H | 3.109 | 1 | 0.0516 | 0.0582 | 0.0762 | 0.0998 | 0.1393 | 0.1806 | 25% |
| Rb–H | 3.113 | 1 | 0.0445 | 0.0530 | 0.0708 | 0.0927 | 0.1290 | 0.1671 | 23% |
| Rb–H | 3.133 | 1 | 0.0282 | 0.0337 | 0.0438 | 0.0554 | 0.0745 | 0.0948 | 36% |
| Rb–H | 3.139 | 1 | 0.0274 | 0.0372 | 0.0520 | 0.0678 | 0.0933 | 0.1199 | 17% |
| Rb–H | 3.153 | 1 | 0.0640 | 0.0723 | 0.0997 | 0.1346 | 0.1913 | 0.2500 | 23% |
| Rb–H | 3.165 | 1 | 0.0386 | 0.0478 | 0.0641 | 0.0838 | 0.1161 | 0.1499 | 23% |
| Rb–H | 3.187 | 1 | 0.0415 | 0.0505 | 0.0676 | 0.0884 | 0.1227 | 0.1586 | 18% |
| Rb–H | 3.192 | 1 | 0.0412 | 0.0506 | 0.0684 | 0.0899 | 0.1252 | 0.1620 | 16% |
| Rb–H | 3.209 | 1 | 0.0598 | 0.0814 | 0.1206 | 0.1661 | 0.2386 | 0.3130 | −1% |
| Rb–H | 3.260 | 1 | 0.0433 | 0.0555 | 0.0781 | 0.1045 | 0.1471 | 0.1913 | 17% |
| Rb–H | 3.275 | 1 | 0.0328 | 0.0484 | 0.0714 | 0.0961 | 0.1353 | 0.1757 | 9% |
| Rb–H | 3.310 | 1 | 0.0417 | 0.0528 | 0.0728 | 0.0965 | 0.1351 | 0.1753 | 11% |
| Rb–H | 3.350 | 1 | 0.0586 | 0.0778 | 0.1162 | 0.1603 | 0.2302 | 0.3020 | 1% |
| Rb–H | 3.356 | 1 | 0.1142 | 0.2028 | 0.3618 | 0.5284 | 0.7825 | 1.0383 | 5% |
| Rb–H | 3.396 | 1 | 0.0980 | 0.1661 | 0.2909 | 0.4224 | 0.6237 | 0.8267 | 3% |
| Rb–H | 3.426 | 1 | 0.0537 | 0.0751 | 0.1143 | 0.1582 | 0.2275 | 0.2984 | 2% |
| Rb–H | 3.450 | 1 | 0.0530 | 0.0821 | 0.1278 | 0.1782 | 0.2571 | 0.3378 | −15% |
| Rb–H | 3.512 | 1 | 0.0374 | 0.0499 | 0.0704 | 0.0936 | 0.1310 | 0.1699 | 12% |
| Rb–H | 3.551 | 1 | 0.0390 | 0.0597 | 0.0908 | 0.1246 | 0.1779 | 0.2326 | −2% |
| Sn–H | 1.774 | 1 | 0.0102 | 0.0102 | 0.0102 | 0.0102 | 0.0104 | 0.0107 | 87% |
| Sn–H | 1.780 | 1 | 0.0103 | 0.0103 | 0.0104 | 0.0104 | 0.0106 | 0.0109 | 90% |
| Sn–H | 1.781 | 1 | 0.0103 | 0.0103 | 0.0103 | 0.0103 | 0.0105 | 0.0108 | 87% |
| Sn–H | 1.794 | 1 | 0.0106 | 0.0106 | 0.0106 | 0.0107 | 0.0109 | 0.0113 | 85% |
| Sn–H | 1.805 | 1 | 0.0109 | 0.0109 | 0.0110 | 0.0110 | 0.0112 | 0.0116 | 92% |
| Sn–H | 1.807 | 1 | 0.0110 | 0.0110 | 0.0110 | 0.0111 | 0.0113 | 0.0117 | 87% |
| Sn–H | 1.811 | 1 | 0.0111 | 0.0111 | 0.0111 | 0.0111 | 0.0113 | 0.0118 | 88% |
| Sn–H | 1.829 | 1 | 0.0114 | 0.0115 | 0.0115 | 0.0116 | 0.0119 | 0.0125 | 85% |

Where a shell is narrow, a measurement sees its thermal σ² and the static variance of its lengths added together. By kind, and split at any gap of over 0.2 Å, these are:

| Pair | Contacts in the primitive cell | Mean length (Å) | Static variance (Å²) | Thermal σ² at 20 K (Å²) | At 300 K | Range of lengths (Å) | Range of σ² at 300 K |
| --- | --- | --- | --- | --- | --- | --- | --- |
| H–H | 2 | 0.750 | 0.0000 | 0.0078 | 0.0079 | 0.747 to 0.753 | 0.0077 to 0.0080 |
| Ca–H | 34 | 2.305 | 0.0080 | 0.0206 | 0.0246 | 2.165 to 2.530 | 0.0169 to 0.0521 |
| Rb–H | 69 | 3.044 | 0.0349 | 0.0383 | 0.0862 | 2.672 to 3.551 | 0.0279 to 0.5284 |
| Sn–H | 8 | 1.798 | 0.0003 | 0.0107 | 0.0108 | 1.774 to 1.829 | 0.0102 to 0.0116 |

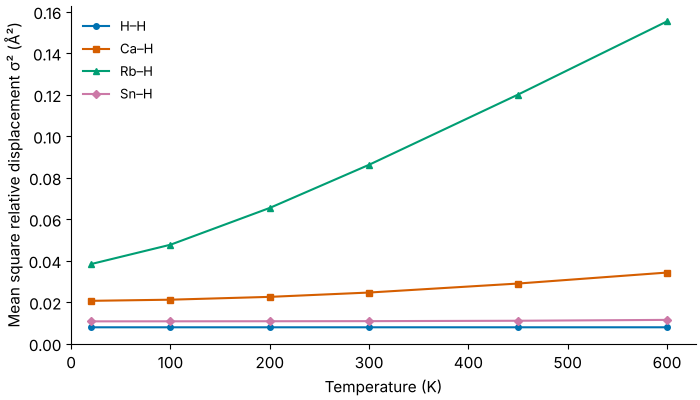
The mean σ² of each kind of near contact in S67. A stiff bond has a small value that rises slowly.

#### Pair distribution

Every pair within 13.5 Å adds a Gaussian of variance σ² at its distance. With ρᵢⱼ(r) the pairs of two elements per Å and per atom, each counted from both of its atoms, ρ the atoms per Å³ and w an element's weight, G(r) = Σ wᵢ·wⱼ·ρᵢⱼ(r)/(⟨w⟩²·r) − 4πr·ρ. Here ρ = 1/19.992. For X-rays w is taken as the atomic number. At 300 K, in 1/Å²:

| r (Å) | X-rays |
| --- | --- |
| 1.20 | −0.75 |
| 1.30 | −0.82 |
| 1.40 | −0.88 |
| 1.50 | −0.94 |
| 1.60 | −0.97 |
| 1.70 | −0.95 |
| 1.80 | −0.96 |
| 1.90 | −1.08 |
| 2.00 | −1.20 |
| 2.10 | −1.23 |
| 2.20 | −1.24 |
| 2.30 | −1.29 |
| 2.40 | −1.37 |
| 2.50 | −1.45 |
| 2.60 | −1.49 |
| 2.70 | −1.48 |
| 2.80 | −0.94 |
| 2.90 | 0.16 |
| 3.00 | −0.61 |
| 3.10 | −1.56 |
| 3.20 | −1.66 |
| 3.30 | −1.37 |
| 3.40 | −0.73 |
| 3.50 | 0.36 |
| 3.60 | 1.84 |
| 3.70 | 3.30 |
| 3.80 | 4.16 |
| 3.90 | 4.10 |
| 4.00 | 3.34 |
| 4.10 | 2.36 |
| 4.20 | 1.46 |
| 4.30 | 0.72 |
| 4.40 | 0.16 |
| 4.50 | −0.24 |
| 4.60 | −0.52 |
| 4.70 | −0.75 |
| 4.80 | −0.94 |
| 4.90 | −1.09 |
| 5.00 | −1.19 |
| 5.10 | −1.24 |
| 5.20 | −1.28 |
| 5.30 | −1.37 |
| 5.40 | −1.50 |
| 5.50 | −1.58 |
| 5.60 | −1.53 |
| 5.70 | −1.27 |
| 5.80 | −0.83 |
| 5.90 | −0.29 |
| 6.00 | 0.24 |
| 6.10 | 0.63 |
| 6.20 | 0.83 |
| 6.30 | 0.84 |
| 6.40 | 0.74 |
| 6.50 | 0.61 |
| 6.60 | 0.54 |
| 6.70 | 0.58 |
| 6.80 | 0.73 |
| 6.90 | 0.97 |
| 7.00 | 1.20 |
| 7.10 | 1.34 |
| 7.20 | 1.30 |
| 7.30 | 1.09 |
| 7.40 | 0.78 |
| 7.50 | 0.44 |
| 7.60 | 0.11 |
| 7.70 | −0.17 |
| 7.80 | −0.39 |
| 7.90 | −0.56 |
| 8.00 | −0.71 |

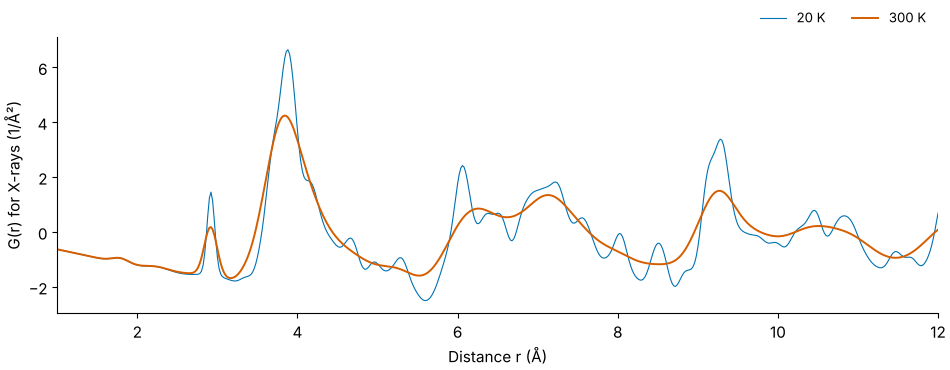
The reduced pair distribution function of S67 at 20 and 300 K, weighted for X-rays. The peaks' widths come from harmonic vibration alone, with no instrument's blur.

#### Kinetic energies and isotopes

An atom's kinetic energy K is half of its share of every mode's energy, and its mean force constant is its mass times its mean square angular frequency. K exceeds the classical 3kT/2 by an amount that, when hot, goes as the force constant over the mass, so among one element's sites the stiffest draws the heavy isotopes most. Modes too soft to count elsewhere are given their classical energy here. For a nominal isotope one unit heavier than the element's mean mass m, whether or not it has one, ln β = (K/kT − 3/2)/(m + 1), to first order in the mass. For the first site below at 300 K that is (106.090/25.852 − 1.5)/(1.01 + 1) = 1296.68×10⁻³. Between two phases at equilibrium the difference of their 1000 ln β is the vibrational part of the fractionation, per thousand. In the heaviest elements the nucleus's size matters more.

| Element | Atoms | Nearest neighbour (Å) | K at 20 K (meV) | K at 300 K | K at 600 K | Force constant (N/m) | 1000 ln β at 300 K | At 600 K |
| --- | --- | --- | --- | --- | --- | --- | --- | --- |
| H | 1 | 0.753 | 91.857 | 106.090 | 134.310 | 182 | 1296.68 | 546.65 |
| H | 1 | 1.780 | 82.540 | 89.517 | 111.654 | 65 | 977.43 | 328.43 |
| H | 1 | 2.271 | 59.909 | 66.709 | 93.443 | 27 | 538.06 | 153.03 |
| H | 1 | 1.807 | 81.596 | 87.792 | 109.693 | 60 | 944.19 | 309.54 |
| H | 1 | 1.805 | 82.134 | 88.493 | 110.211 | 61 | 957.70 | 314.53 |
| H | 1 | 0.747 | 89.325 | 104.728 | 134.406 | 189 | 1270.44 | 547.57 |
| H | 1 | 1.781 | 85.555 | 91.553 | 112.889 | 67 | 1016.64 | 340.32 |
| H | 1 | 1.794 | 82.907 | 89.142 | 110.962 | 63 | 970.20 | 321.76 |
| H | 1 | 2.672 | 54.492 | 63.047 | 91.200 | 23 | 467.52 | 131.41 |
| H | 1 | 2.206 | 75.816 | 81.941 | 104.200 | 47 | 831.48 | 256.63 |
| H | 1 | 2.260 | 76.723 | 80.439 | 102.170 | 42 | 802.55 | 237.08 |
| H | 1 | 1.811 | 79.646 | 86.393 | 108.830 | 58 | 917.25 | 301.23 |
| H | 1 | 2.240 | 76.419 | 80.822 | 102.765 | 44 | 809.94 | 242.81 |
| H | 1 | 0.753 | 91.058 | 106.079 | 134.544 | 183 | 1296.48 | 548.90 |
| H | 1 | 2.219 | 76.698 | 81.779 | 103.939 | 47 | 828.37 | 254.12 |
| H | 1 | 2.247 | 74.685 | 79.263 | 101.674 | 42 | 779.89 | 232.30 |
| H | 1 | 2.290 | 63.394 | 69.911 | 95.536 | 31 | 599.74 | 173.18 |
| H | 1 | 2.215 | 63.148 | 69.916 | 95.691 | 31 | 599.83 | 174.67 |
| H | 1 | 0.747 | 90.734 | 105.458 | 134.805 | 190 | 1284.52 | 551.42 |
| H | 1 | 2.165 | 90.205 | 93.401 | 111.727 | 61 | 1052.25 | 329.13 |
| H | 1 | 2.371 | 70.301 | 74.804 | 98.409 | 35 | 694.00 | 200.85 |
| H | 1 | 1.829 | 80.937 | 86.663 | 108.562 | 57 | 922.44 | 298.64 |
| H | 1 | 2.291 | 68.017 | 73.985 | 98.243 | 35 | 678.22 | 199.25 |
| H | 1 | 2.214 | 74.655 | 79.241 | 101.719 | 42 | 779.47 | 232.74 |
| H | 1 | 2.324 | 72.516 | 76.653 | 99.613 | 38 | 729.62 | 212.45 |
| H | 1 | 2.200 | 85.171 | 88.294 | 107.810 | 53 | 953.87 | 291.40 |
| H | 1 | 1.774 | 79.647 | 87.933 | 110.903 | 64 | 946.91 | 321.19 |
| Ca | 1 | 2.200 | 16.124 | 41.965 | 79.283 | 114 | 3.00 | 0.81 |
| Ca | 1 | 2.240 | 17.563 | 42.291 | 79.432 | 123 | 3.31 | 0.88 |
| Ca | 1 | 2.217 | 17.800 | 42.382 | 79.483 | 126 | 3.39 | 0.91 |
| Ca | 1 | 2.165 | 15.752 | 41.636 | 79.073 | 99 | 2.69 | 0.71 |
| Ca | 1 | 2.205 | 16.443 | 41.861 | 79.204 | 108 | 2.90 | 0.78 |
| Rb | 1 | 2.831 | 5.753 | 39.092 | 77.714 | 22 | 0.14 | 0.04 |
| Rb | 1 | 2.920 | 5.528 | 39.059 | 77.698 | 19 | 0.13 | 0.03 |
| Rb | 1 | 2.729 | 6.572 | 39.210 | 77.775 | 30 | 0.19 | 0.05 |
| Rb | 1 | 2.828 | 6.813 | 39.246 | 77.793 | 32 | 0.21 | 0.05 |
| Rb | 1 | 2.672 | 6.542 | 39.211 | 77.777 | 30 | 0.19 | 0.05 |
| Rb | 1 | 2.746 | 6.069 | 39.135 | 77.737 | 25 | 0.16 | 0.04 |
| Rb | 1 | 2.799 | 5.670 | 39.097 | 77.718 | 22 | 0.14 | 0.04 |
| Rb | 1 | 2.817 | 5.828 | 39.123 | 77.731 | 24 | 0.15 | 0.04 |
| Rb | 1 | 2.739 | 6.618 | 39.228 | 77.785 | 31 | 0.20 | 0.05 |
| Sn | 1 | 1.780 | 7.887 | 39.974 | 78.280 | 154 | 0.39 | 0.12 |
| Sn | 1 | 1.807 | 7.681 | 39.948 | 78.256 | 147 | 0.38 | 0.11 |
| Sn | 1 | 1.781 | 8.070 | 39.984 | 78.272 | 150 | 0.39 | 0.12 |
| Sn | 1 | 1.774 | 7.383 | 39.951 | 78.267 | 151 | 0.38 | 0.11 |

### Limits

As a test, six supercells were drawn from the harmonic phonons' own distribution of displacements, with zero-point motion. This is the rms force that the harmonic constants miss in them, as a share of the whole, at the first of 100, 300 and 600 K where it passes 40%. A large share need not shift an element's mean frequency much.

| T (K) | All atoms of S67 | H | Ca | Rb | Sn |
| --- | --- | --- | --- | --- | --- |
| 100 | 81% | 88% | 39% | 58% | 39% |

The motion is harmonic, so the peaks are symmetric. These values have no error bar of their own. For these phonons DFT's structure of S67 was relaxed afresh in the learned potential, which changed it by −0.6% in volume and up to 0.98 Å in an atom's place. The phonons are those of the result, which can differ from the search's structure too. In S67 81% of the rms force at 100 K isn't harmonic, so its values at that temperature and above are rough. No separate long-range electric term is added to the phonons, so the splitting of longitudinal from transverse optical modes is missing at Γ and rough near it. The Rb–H shell has no clear end, as the next distance after 3.551 Å is 3.633 Å. No G(r) is given for neutrons, since the mean scattering length that divides it is near zero or isn't tabulated. Hydrogen's ln β is rough, since it is first order in a mass that doubles.
